# Simulated properties of Mg5Zn4O2F14, polymorph F1 (part 2 of 2)

The nominal charges in Mg5Zn4O2F14 are Mg +2, Zn +2, O -2 and F -1. A structure search gave the polymorphs and their orderings their names. “The learned potential” is the interatomic potential of that search. PET-MAD and PET-OMat are open learned potentials, and are named wherever they're used. These logs supplement a report on the compound, whose other calculations supply the inputs that aren't derived here.

F1-1, one ordering of polymorph F1, as relaxed in r²SCAN+rVV10 with no U, in fractional coordinates:
Cm; a 38.689, b 3.091, c 4.659, α 90.0, β 90.2, γ 90.0
Mg 2a 0.047 0.500 0.239
Mg 2a 0.430 0.000 0.237
Mg 2a 0.105 0.000 0.743
Mg 2a 0.488 0.500 0.738
Mg 2a 0.372 0.500 0.732
Zn 2a 0.165 0.500 0.237
Zn 2a 0.250 0.500 0.178
Zn 2a 0.302 0.000 0.745
Zn 2a 0.218 0.000 0.674
O 2a 0.257 0.000 0.939
O 2a 0.211 0.500 0.437
F 2a 0.286 0.500 0.479
F 2a 0.183 0.000 0.981
F 2a 0.126 0.500 0.951
F 2a 0.011 0.500 0.939
F 2a 0.466 0.000 0.537
F 2a 0.393 0.000 0.943
F 2a 0.143 0.000 0.458
F 2a 0.069 0.000 0.038
F 2a 0.452 0.500 0.036
F 2a 0.327 0.500 0.950
F 2a 0.349 0.000 0.538
F 2a 0.083 0.500 0.536
F 2a 0.024 0.000 0.440
F 2a 0.408 0.500 0.439
Mg has 6 F at 1.96–2.01 Å; Zn has 4 or 6 O/F at 1.92–2.08 Å.
By those neighbours, the Mg polyhedra share corners and edges with one another and form sheets; the Zn polyhedra share corners and edges with one another and form sheets. All the bonds between cations and anions together form a three-dimensional network.

A calculation below may use another cell or other axes, or relax the structure again.

## Native point defects in polymorph F1 of Mg₅Zn₄O₂F₁₄

### The set-up

The host is state F1-1, which belongs to polymorph F1. Its space group is Cm, with 25 atoms in its smallest cell.

Each defect is put in a supercell of 100 atoms, whose edges are 7.74, 7.74 and 19.41 Å and whose angles are 93.5°, 93.8° and 74.0°. A defect lies 7.74 Å from its nearest image. The supercell's vectors are the rows (−2, −1, 0), (−2, 1, 0) and (0, 0, −1) in the small cell's. The cell is held at the perfect crystal's size and shape, as suits a dilute defect, and all the atoms move, with no symmetry imposed.

The energies are from VASP in r²SCAN+rVV10, with plane waves to 420 eV and lighter PAW datasets than the crystal's own relaxation had, as is usual for supercells. The supercell has one k-point, (0.272, 0.270, 0.417), chosen so that the waves of the shortest lattice vectors are small there, which is meant to average a defect level's dispersion. A second point, (0.313, 0.228, −0.083), is used to measure the error of that choice. VASP's output for the small cell, with these settings, ended as follows.

```
       N       E                     dE             d eps       ncg     rms          rms(c)
...
DAV:   2    -0.185314046776E+03    0.67035E-01   -0.71444E-01 11060   0.969E+00    0.733E-01
DAV:   3    -0.185316951303E+03   -0.29045E-02   -0.29434E-02 10980   0.144E+00    0.449E-01
DAV:   4    -0.185316855925E+03    0.95378E-04   -0.50216E-03 12280   0.972E-01    0.116E-01
DAV:   5    -0.185316938791E+03   -0.82866E-04   -0.25640E-03 11370   0.300E-01    0.714E-02
DAV:   6    -0.185316916367E+03    0.22424E-04   -0.70730E-04 11170   0.175E-01    0.290E-02
DAV:   7    -0.185316864821E+03    0.51546E-04   -0.73464E-05  9960   0.137E-01    0.127E-02
DAV:   8    -0.185316845735E+03    0.19086E-04   -0.34736E-05  9030   0.147E-01    0.974E-03
DAV:   9    -0.185316833283E+03    0.12452E-04   -0.10026E-05  6590   0.138E-01
   1 F= -.18531683E+03 E0= -.18531683E+03  d E =-.961520E-41

  free  energy   TOTEN  =      -185.31683328 eV
  energy  without entropy=     -185.31683328  energy(sigma->0) =     -185.31683328
```

The perfect supercell's runs took 8 min of wall time on 16 CPU cores. VASP's last iterations for it, and its energy in eV, were these.

```
       N       E                     dE             d eps       ncg     rms          rms(c)
...
DAV:   7    -0.741330939593E+03    0.40399E-02   -0.49506E-02   980   0.784E-01    0.131E-01
DAV:   8    -0.741331759872E+03   -0.82028E-03   -0.58484E-03   720   0.197E-01    0.199E-01
DAV:   9    -0.741330439527E+03    0.13203E-02   -0.36085E-04   480   0.426E-01    0.124E-01
DAV:  10    -0.741330243106E+03    0.19642E-03   -0.11617E-02  1200   0.892E-01    0.116E-01
DAV:  11    -0.741331061844E+03   -0.81874E-03   -0.10103E-02   712   0.225E-01    0.213E-01
DAV:  12    -0.741331121010E+03   -0.59166E-04   -0.22014E-04   356   0.532E-02
   1 F= -.74133112E+03 E0= -.74133112E+03  d E =-.542336E-20

  free  energy   TOTEN  =      -741.33112101 eV
  energy  without entropy=     -741.33112101  energy(sigma->0) =     -741.33112101
```

With the second sampling of k, which measures the error of the first, it gave this.

```
   1 F= -.74131426E+03 E0= -.74131426E+03  d E =-.194022E-41
```

Its levels round the gap, in eV, were these.

```
 k-point     1 :       0.2720    0.2700    0.4170
  band No.  band energies     occupation
    331      -0.6155      2.00000
    332      -0.5554      2.00000
    333      -0.4614      2.00000
    334      -0.3736      2.00000
    335      -0.3487      2.00000
    336      -0.0811      2.00000
    337       3.5476      0.00000
    338       5.6258      0.00000
    339       5.7203      0.00000
    340       5.7760      0.00000
    341       5.8542      0.00000
    342       6.7344      0.00000
```

It printed this electrostatic potential at each atom, as an electron's energy in eV. Its atoms are O 1 to 8, F 9 to 64, Mg 65 to 84 and Zn 85 to 100.

```
       1 -77.3862       2 -77.3593       3 -77.3863       4 -77.3593       5 -77.3863
       6 -77.3594       7 -77.3863       8 -77.3593       9 -82.5234      10 -82.5739
      11 -82.2680      12 -82.1916      13 -82.2013      14 -82.2245      15 -82.5015
      16 -82.1763      17 -82.2105      18 -82.0771      19 -81.8526      20 -82.2317
      21 -82.2024      22 -82.2317      23 -82.5236      24 -82.5741      25 -82.2680
      26 -82.1916      27 -82.2012      28 -82.2245      29 -82.5014      30 -82.1763
      31 -82.2105      32 -82.0771      33 -81.8526      34 -82.2318      35 -82.2024
      36 -82.2318      37 -82.5236      38 -82.5739      39 -82.2680      40 -82.1916
      41 -82.2012      42 -82.2245      43 -82.5016      44 -82.1763      45 -82.2105
      46 -82.0770      47 -81.8526      48 -82.2318      49 -82.2024      50 -82.2318
      51 -82.5236      52 -82.5739      53 -82.2681      54 -82.1916      55 -82.2013
      56 -82.2245      57 -82.5017      58 -82.1763      59 -82.2105      60 -82.0770
      61 -81.8526      62 -82.2319      63 -82.2024      64 -82.2318      65 -41.4805
      66 -41.4471      67 -41.5340      68 -41.4659      69 -41.3710      70 -41.4805
      71 -41.4471      72 -41.5341      73 -41.4659      74 -41.3710      75 -41.4805
      76 -41.4471      77 -41.5340      78 -41.4659      79 -41.3710      80 -41.4805
      81 -41.4471      82 -41.5340      83 -41.4659      84 -41.3710      85 -41.6667
      86 -41.8240      87 -41.5338      88 -41.8316      89 -41.6667      90 -41.8241
      91 -41.5337      92 -41.8317      93 -41.6667      94 -41.8240      95 -41.5338
      96 -41.8317      97 -41.6666      98 -41.8241      99 -41.5337     100 -41.8318
```

With these settings the largest force in the small cell was 0.049 eV/Å, so its atoms were relaxed again, which left 0.019 eV/Å on a 8×5×2 mesh. All the work on the small cell took 2 min of wall time on 60 CPU cores. The perfect supercell's energy is −741.3311 eV, or −7.4133 eV per atom, against −185.3168/25 = −7.4127 from the small cell on that mesh. Defects are compared with the perfect supercell, and the second sampling shows how much of that difference cancels.

A defect's formation energy is

E_f = E_defect − E_perfect + E_corr − Σ n_i μ_i + q (E_v + E_F),

where n_i atoms of element i are added from a reservoir at the chemical potential μ_i, q is the defect's charge, E_v is the top of the valence band, E_F is the Fermi level above it, and E_corr removes what the charge owes to the cell's finite size. The sections that follow find each term.

### The band edges and the screening

These are the small cell's levels, in eV, at the k-points that hold the valence band's top and the conduction band's bottom.

```
 k-point     1 :       0.0000    0.0000    0.0000
  band No.  band energies     occupation
     81      -0.8339      2.00000
     82      -0.8057      2.00000
     83      -0.2622      2.00000
     84       0.3842      2.00000
     85       2.9232      0.00000
     86       5.2869      0.00000
     87       5.9780      0.00000

 k-point     1 :       0.0000    0.0000    0.0000
  band No.  band energies     occupation
     82      -0.8084      2.00000
     83      -0.2647      2.00000
     84       0.3814      2.00000
     85       2.9208      0.00000
     86       5.2856      0.00000
     87       5.9789      0.00000
     88       6.9759      0.00000
```

In the small cell the valence band's top is at 0.384 eV and the conduction band's bottom at 2.921 eV, from the cell's mean electrostatic potential. That is a gap of 2.54 eV, against 2.54 eV with the fuller PAW datasets and cutoff of the crystal's own relaxation.

A semilocal gap is too narrow, and it's mostly the edges that are wrong, while a localised level stays nearly put against the mean potential. So the edges were also calculated in HSE06, at the same geometry, and both functionals were given the same 5×3×1 mesh. Together the two took 8 min of wall time on 60 CPU cores.

r²SCAN+rVV10 gave these levels at the two edges.

```
 k-point     1 :       0.0000    0.0000    0.0000
  band No.  band energies     occupation
     81      -0.8463      2.00000
     82      -0.8194      2.00000
     83      -0.2758      2.00000
     84       0.3707      2.00000
     85       2.9104      0.00000
     86       5.2783      0.00000
     87       5.9831      0.00000
     88       6.9747      0.00000
```

HSE06 gave these levels at the two edges.

```
 k-point     1 :       0.0000    0.0000    0.0000
  band No.  band energies     occupation
     81      -1.9719      2.00000
     82      -1.8785      2.00000
     83      -1.3636      2.00000
     84      -0.6611      2.00000
     85       3.2929      0.00000
     86       5.7127      0.00000
     87       6.4038      0.00000
     88       7.4464      0.00000
```

| Edge on that mesh | r²SCAN+rVV10 (eV) | HSE06 (eV) | Shift (eV) |
|---|---|---|---|
| Valence top | 0.371 | −0.661 | −1.032 |
| Conduction bottom | 2.910 | 3.293 | +0.382 |

With those shifts E_v = 0.384 + (−1.032) = −0.648 eV, and the gap is 2.921 + (0.382) − (−0.648) = 3.95 eV. All Fermi levels and transition levels below are measured from this E_v. The defects' own energies stay those of r²SCAN+rVV10. Spin–orbit coupling is left out.

A charged defect is screened by both the electrons and the relaxed ions, so its correction needs the static permittivity.

The tensor is the one that DFT gave for this polymorph's dielectric response, and its principal values are 5.8, 5.8 and 6.4.

| Static permittivity | x | y | z |
|---|---|---|---|
| x | 6.41 | 0.00 | 0.11 |
| y | 0.00 | 5.79 | 0.00 |
| z | 0.11 | 0.00 | 5.83 |

### The chemical potentials

The potentials must add up to the crystal's energy, and mustn't be so high that another phase would grow instead. From the competing phases that the structure search had relaxed in its learned potential, those that bound this region were picked, with the pure elements, and calculated with the supercells' settings. Each takes the form that that potential puts lowest at 0 K, or a nearly equal one, so molecular elements are solids or lone molecules with no thermal energy.

VASP's last line for each phase is this, with the cell that it's for.

```
F4              1 F= -.11426469E+02 E0= -.11426469E+02  d E =-.148604E-58
Mg2F4           1 F= -.42684270E+02 E0= -.42684270E+02  d E =-.179297E-44
Zn2F4           1 F= -.44007214E+02 E0= -.44007214E+02  d E =-.699094E-46
Zn2O2           1 F= -.35275505E+02 E0= -.35275505E+02  d E =-.483123E-12
Mg2             1 F= -.80578699E+01 E0= -.80561266E+01  d E =-.348668E-02
Zn2             1 F= -.17124987E+02 E0= -.17124525E+02  d E =-.922904E-03
O2              1 F= -.11352063E+02 E0= -.11352063E+02  d E =-.307837E-23  mag=     2.0000
```

A phase's energy is its E0 over its atoms, and its formation energy is that less the pure elements' in the same proportions. For the crystal that is −7.4127 − (0.2000 × (−4.0281) + 0.1600 × (−8.5623) + 0.0800 × (−5.6760) + 0.5600 × (−2.8566)) = −3.183 eV per atom.

| Phase | Space group | Energy (eV/atom) | Formation energy (eV/atom) | In the learned potential | Source | Wall time |
|---|---|---|---|---|---|---|
| F | C2/c | −2.8566 | 0.000 | 0.000 | DFT | 4 min on 16 CPU cores, with the cell's relaxation |
| MgF₂ | P4_2/mnm | −7.1140 | −3.867 | −3.864 | DFT | 2 min on 16 CPU cores, with the cell's relaxation |
| ZnF₂ | P4_2/mnm | −7.3345 | −2.576 | −2.630 | DFT | 2 min on 16 CPU cores, with the cell's relaxation |
| ZnO | P6_3mc | −8.8189 | −1.700 | −1.772 | DFT | 9 min on 16 CPU cores, with the cell's relaxation |
| Mg | P6_3/mmc | −4.0281 | 0.000 | 0.000 | DFT | 2 min on 16 CPU cores, with the cell's relaxation |
| Zn | P6_3/mmc | −8.5623 | 0.000 | 0.000 | DFT | 2 min on 16 CPU cores, with the cell's relaxation |
| O | a lone molecule | −5.6760 | 0.000 | −0.001 | DFT | 9 min on 16 CPU cores, with the cell held |
| Mg₅Zn₄O₂F₁₄ | Cm | −7.4127 | −3.183 |  | DFT |  |

With these settings the crystal lies 27 meV per atom above a mixture of MgF₂, ZnF₂ and ZnO, so no chemical potentials make it stable. A choice has to be made, and the one made here is to raise every other phase by those 27 meV per atom. The crystal then just touches that mixture, and the potentials can move only as far as the mixture's own can. This describes a metastable crystal that is kept from splitting, and a potential can exceed its pure element's by that much.

Writing Δμ for a potential less the pure element's, the crystal requires 0.2000 Δμ(Mg) + 0.1600 Δμ(Zn) + 0.0800 Δμ(O) + 0.5600 Δμ(F) = −3.183 eV. The region's corners are these, in eV.

| Δμ(Mg) | Δμ(Zn) | Δμ(O) | Δμ(F) | Phases that it touches |
|---|---|---|---|---|
| −7.25 | −3.37 | 0.03 | −2.14 | MgF₂, ZnF₂, ZnO, O |
| −3.85 | 0.03 | −3.37 | −3.84 | MgF₂, ZnF₂, ZnO, Zn |

Two conditions are followed in full, each the mean of the corners at one extreme. F-rich, where the crystal touches MgF₂, ZnF₂, ZnO and O, has Δμ = −7.25 eV for Mg, −3.37 eV for Zn, 0.03 eV for O and −2.14 eV for F. F-poor, where the crystal touches MgF₂, ZnF₂, ZnO and Zn, has Δμ = −3.85 eV for Mg, 0.03 eV for Zn, −3.37 eV for O and −3.84 eV for F.

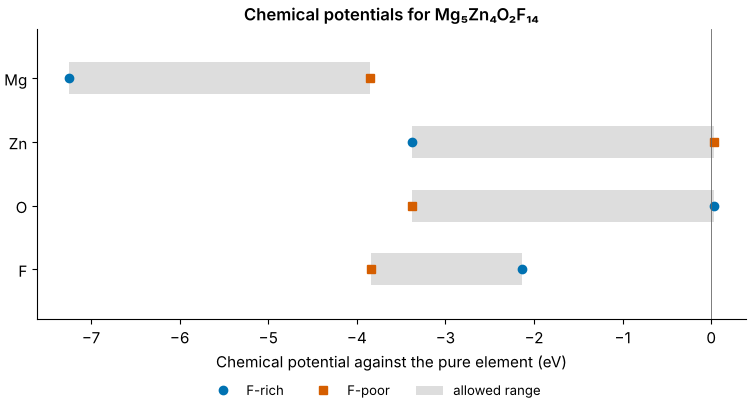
The range over which each element's chemical potential can vary, and its values under the two conditions that are used. The ranges aren't independent, since the potentials must add up to the crystal's own energy.

### Choosing each defect's site

The small cell has 25 distinct sites, and the widest corners of the atoms' Voronoi cells give 8 distinct voids. Its vectors are (0.000, 3.091, 0.000), (−0.015, 0.000, 4.659) and (19.344, −1.545, −0.020) Å.

| Site | Fractional coordinates | In the small cell | Nearest atom (Å) |
|---|---|---|---|
| Mg1 | 0.547 0.239 0.093 | 1 |  |
| Mg2 | 0.430 0.237 0.859 | 1 |  |
| Mg3 | 0.105 0.743 0.210 | 1 |  |
| Mg4 | 0.988 0.738 0.976 | 1 |  |
| Mg5 | 0.872 0.732 0.743 | 1 |  |
| Zn1 | 0.665 0.237 0.330 | 1 |  |
| Zn2 | 0.750 0.178 0.501 | 1 |  |
| Zn3 | 0.302 0.745 0.605 | 1 |  |
| Zn4 | 0.218 0.674 0.436 | 1 |  |
| O1 | 0.257 0.939 0.514 | 1 |  |
| O2 | 0.711 0.437 0.421 | 1 |  |
| F1 | 0.786 0.479 0.573 | 1 |  |
| F2 | 0.183 0.981 0.366 | 1 |  |
| F3 | 0.626 0.951 0.252 | 1 |  |
| F4 | 0.511 0.939 0.021 | 1 |  |
| F5 | 0.466 0.537 0.932 | 1 |  |
| F6 | 0.393 0.943 0.786 | 1 |  |
| F7 | 0.143 0.458 0.286 | 1 |  |
| F8 | 0.069 0.038 0.137 | 1 |  |
| F9 | 0.952 0.036 0.904 | 1 |  |
| F10 | 0.827 0.950 0.654 | 1 |  |
| F11 | 0.349 0.538 0.698 | 1 |  |
| F12 | 0.583 0.536 0.166 | 1 |  |
| F13 | 0.024 0.440 0.048 | 1 |  |
| F14 | 0.908 0.439 0.816 | 1 |  |
| void 1 | 0.304 0.203 0.609 | 1 | 2.13 |
| void 2 | 0.706 0.692 0.336 | 1 | 2.04 |
| void 3 | 0.860 0.283 0.719 | 1 | 2.0 |
| void 4 | 0.257 0.420 0.514 | 1 | 1.93 |
| void 5 | 0.712 0.916 0.423 | 1 | 1.93 |
| void 6 | 0.348 0.124 0.697 | 1 | 1.93 |
| void 7 | 0.746 0.718 0.493 | 1 | 1.9 |
| void 8 | 0.222 0.223 0.444 | 1 | 1.89 |

Every vacancy, interstitial and antisite was first relaxed, shaken and neutral, in the potential PET-MAD, with the far atoms held, and the lowest site of each kind went on to DFT. Cations and anions were put on one another's sites only where their electronegativities are close. Such a potential knows no charge states, so a charged defect may prefer another site. The table gives the energy that it returned for each, in eV, with a star where the relaxation hadn't ended. The perfect supercell's was −541.461.

| Defect | Sites | Chosen |
|---|---|---|
| Mg vacancy | Mg1 −528.226; Mg2 −527.966; Mg3 −529.103; Mg4 −527.828; Mg5 −528.936 | Mg3 |
| Mg interstitial | void 1 −545.431; void 2 −543.912; void 3 −544.680; void 4 −545.121*; void 5 −542.763; void 6 −545.347; void 7 −541.610; void 8 −541.852 | void 1 |
| Mg-on-Zn antisite | Zn1 −545.275; Zn2 −544.351; Zn3 −545.232; Zn4 −544.333 | Zn1 |
| Zn vacancy | Zn1 −533.620; Zn2 −533.860; Zn3 −533.359; Zn4 −533.908 | Zn4 |
| Zn interstitial | void 1 −541.745; void 2 −540.338; void 3 −541.074; void 4 −541.720; void 5 −540.072; void 6 −541.671; void 7 −539.902*; void 8 −539.353 | void 1 |
| Zn-on-Mg antisite | Mg1 −537.458; Mg2 −537.446; Mg3 −537.479; Mg4 −537.455; Mg5 −537.523 | Mg5 |
| O vacancy | O1 −531.773; O2 −531.826 | O2 |
| O interstitial | void 1 −544.956*; void 2 −544.926; void 3 −543.359; void 4 −544.173; void 5 −543.950; void 6 −543.646; void 7 −544.967; void 8 −545.010 | void 8 |
| O-on-F antisite | F1 −541.772; F2 −541.817; F3 −541.029; F4 −540.466; F5 −540.431; F6 −540.498; F7 −541.583; F8 −540.541; F9 −540.444; F10 −541.091; F11 −540.640; F12 −540.654; F13 −540.501; F14 −540.462 | F2 |
| F vacancy | F1 −534.777; F2 −534.747; F3 −534.301; F4 −533.760; F5 −533.735; F6 −533.978; F7 −534.282; F8 −533.915; F9 −533.709; F10 −534.847; F11 −534.780; F12 −533.907; F13 −533.781; F14 −533.887 | F10 |
| F interstitial | void 1 −544.388; void 2 −544.192*; void 3 −543.521; void 4 −544.401; void 5 −544.202; void 6 −543.384; void 7 −544.264*; void 8 −544.330* | void 4 |
| F-on-O antisite | O1 −538.338; O2 −538.408 | O2 |

Together these 82 relaxations took 4 min of wall time on 60 CPU cores.

### How a charged supercell is read

A charged supercell has a neutralising background, and its charge meets its own images. The correction is that of Kumagai and Oba: the energy of a point charge's lattice in the permittivity above is taken away, and so is q times the constant by which the potential at the far atoms differs from that point charge's. The scatter about that constant, to which strain, shifted layers and any carrier held far from the defect also add, goes into the error bar. One thing is added to their method. A host atom whose potential misses the far atoms' median by over 1.5 V, and five times their median miss, has usually changed its charge or its bonds. So it and its nearest neighbours aren't counted among the far atoms.

Each defect's orbitals are measured from the perfect supercell's highest filled level, −0.081 eV, after aligning the two cells' mean potentials. Those well inside its gap, which ends at 3.63 eV on this scale, are listed, with the last filled and first empty ones. That highest level isn't E_v, since the supercell's one k-point misses the true band edges. In the same functional those lie at 0.47 and 3.00 eV on this scale. Atoms are numbered as in each supercell.

An orbital spans 1/Σw² atoms, where w are its shares in the atoms' spheres. The perfect supercell's highest filled and lowest empty orbitals span 18.2 and 32.9. A carrier counts as gone to a band if its orbital spans over 40% as many atoms as that band's, and lies no more than 0.35 eV into the gap from it. If the orbital closely resembles the band's own, twice that depth is allowed. An orbital that spans at most 12 atoms, and is centred within 3.2 Å of the defect, always counts as the defect's own. So does one that is mostly on a single ion, or whose band's edge is itself a level of single ions.

### The defects, one by one

Each energy's error bar adds these in quadrature, in this order: its change with the second sampling of k, the charge times the scatter of the far atoms' potentials, and the energy that the optimiser still expected to gain, or that of the last three steps where a large force was left. The sum goes up to the next 0.01 eV, unless it's within 0.003 eV of the one below, and is never under 0.01 eV. In VASP's lines F is the free energy and E0 the energy without smearing, which is the one used, and the count of steps starts again whenever the program did. Each defect's first charges were guessed from its ions' nominal charges or valence electrons, and go up to three steps towards neutral or just past it. The cheaper defects at least got a further charge where the last had a half-filled level or lost a carrier to a band, and some a second start where two charges had relaxed to different structures. A transition level's error bar is found in the same way, from the difference of its two states' changes with k and from their other parts, over the change of charge.

The nominal charges, +2 for Mg, +2 for Zn, −2 for O and −1 for F, balance the formula and choose the charges and dopants that are tried. They needn't be the ions' real ones.

#### The Mg vacancy, on site Mg3

##### Charge 0

VASP printed this energy after each step of the relaxation, in eV, and then these last iterations.

```
   1 F= -.72363092E+03 E0= -.72362740E+03  d E =-.704404E-02  mag=     2.0000
   1 F= -.72470441E+03 E0= -.72469991E+03  d E =-.724704E+03  mag=     2.0000
   2 F= -.72474484E+03 E0= -.72474033E+03  d E =-.724745E+03  mag=     2.0000
   3 F= -.72449675E+03 E0= -.72449236E+03  d E =-.724497E+03  mag=     2.0000
   4 F= -.72472609E+03 E0= -.72472167E+03  d E =-.724726E+03  mag=     2.0000
   5 F= -.72476080E+03 E0= -.72475617E+03  d E =-.724761E+03  mag=     2.0000
   6 F= -.72429584E+03 E0= -.72429102E+03  d E =-.724296E+03  mag=     2.0000
   7 F= -.72476069E+03 E0= -.72475599E+03  d E =-.724761E+03  mag=     2.0000
   8 F= -.72477525E+03 E0= -.72477063E+03  d E =-.724775E+03  mag=     2.0000
   9 F= -.72369610E+03 E0= -.72369347E+03  d E =-.723696E+03  mag=     2.0000
  10 F= -.72466805E+03 E0= -.72466434E+03  d E =-.724668E+03  mag=     2.0000
  11 F= -.72477046E+03 E0= -.72476607E+03  d E =-.724770E+03  mag=     2.0000
  12 F= -.72474221E+03 E0= -.72473795E+03  d E =-.724742E+03  mag=     2.0000
  13 F= -.72452677E+03 E0= -.72452327E+03  d E =-.724527E+03  mag=     2.0000
  14 F= -.72404094E+03 E0= -.72403854E+03  d E =-.724041E+03  mag=     2.0000
  15 F= -.72456414E+03 E0= -.72456105E+03  d E =-.724564E+03  mag=     2.0000
   1 F= -.72456657E+03 E0= -.72456287E+03  d E =-.739842E-02  mag=     2.0000
   1 F= -.72477995E+03 E0= -.72477552E+03  d E =-.885453E-02  mag=     2.0000

       N       E                     dE             d eps       ncg     rms          rms(c)
DAV:   1    -0.724780908268E+03   -0.72478E+03   -0.12768E-02   816   0.157E-01    0.112E+00
DAV:   2    -0.724780258465E+03    0.64980E-03   -0.14343E-03   784   0.881E-02    0.867E-01
DAV:   3    -0.724779950827E+03    0.30764E-03   -0.94447E-04   776   0.522E-02
   1 F= -.72477995E+03 E0= -.72477552E+03  d E =-.885453E-02  mag=     2.0000

  free  energy   TOTEN  =      -724.77995083 eV
  energy  without entropy=     -724.77109629  energy(sigma->0) =     -724.77552356
```

It started from PET-MAD's structure, with the bonds round one or two ions bent to hold the extra charge, slightly shaken. In 18 steps F fell by 1.15 eV, E0 ended at −724.7755 eV, and the largest force ended at 0.110 eV/Å. The cell's moment is 2.00 μB. The relaxation and the second sampling of k took 159 min of wall time on 16 CPU cores.

Its atoms are O 1 to 8, F 9 to 64, Mg 65 to 83 and Zn 84 to 99. These are the relaxed atoms nearest to the defect, and any others that moved far or hold much spin, with the moments that VASP found in their spheres.

| Atom | From the defect (Å) | Offset x, y, z (Å) | Moved (Å) | Moment (μB) |
|---|---|---|---|---|
| F30 | 2.03 | −1.46 0.00 1.42 | 0.07 | 0.13 |
| F62 | 2.23 | −0.67 1.74 −1.22 | 0.37 | 0.04 |
| F48 | 2.24 | −0.68 −1.76 −1.21 | 0.37 | 0.04 |
| F57 | 2.25 | 1.96 −0.01 −1.11 | 0.51 | 0.01 |
| F53 | 2.27 | 0.88 1.75 1.15 | 0.28 | 0.04 |
| F39 | 2.29 | 0.87 −1.76 1.17 | 0.30 | 0.06 |
| Mg67 | 3.02 | −0.01 3.02 0.01 | 0.07 | 0.00 |
| Mg77 | 3.03 | −0.01 −3.03 0.01 | 0.06 | 0.00 |
| F52 | 3.37 | 3.11 −0.01 1.29 | 0.20 | 0.02 |
| F63 | 3.41 | −3.10 0.00 −1.41 | 0.01 | 0.00 |
| Zn96 | 3.51 | 2.19 1.53 −2.28 | 0.17 | 0.01 |
| Zn92 | 3.52 | 2.19 −1.54 −2.28 | 0.17 | 0.02 |
| Mg70 | 3.55 | −2.22 1.54 2.30 | 0.04 | 0.00 |
| Mg65 | 3.55 | −2.22 −1.55 2.30 | 0.04 | 0.00 |
| F15 | 3.72 | 1.74 3.09 −1.11 | 0.33 | 0.02 |
| F43 | 3.72 | 1.74 −3.10 −1.11 | 0.33 | 0.01 |
| O8 | 4.68 | 4.18 1.57 −1.41 | 0.07 | 0.14 |
| O6 | 4.68 | 4.18 −1.57 −1.41 | 0.07 | 0.16 |
| O2 | 5.47 | 4.12 −1.54 3.25 | 0.03 | 0.14 |
| O4 | 5.47 | 4.13 1.54 3.25 | 0.03 | 0.11 |

VASP's levels round the last filled one were these, in eV.

```
 spin component 1
 k-point     1 :       0.2720    0.2700    0.4170
  band No.  band energies     occupation
    331      -1.4382      1.00000
    332      -1.4046      1.00000
    333      -1.3694      1.00000
    334      -1.3556      1.00000
    335      -1.3313      1.00000
    336      -1.2674      1.00000
    337       2.8813      0.00000
    338       4.9762      0.00000
    339       5.1103      0.00000
    340       5.1374      0.00000
    341       5.2146      0.00000
    342       6.3253      0.00000
 spin component 2
 k-point     1 :       0.2720    0.2700    0.4170
  band No.  band energies     occupation
    329      -1.3226      1.00000
    330      -1.2953      1.00000
    331      -1.2718      1.00000
    332      -1.2223      1.00000
    333      -1.1523      0.99154
    334      -1.1293      0.77701
    335      -1.1081      0.23144
    336      -1.0108      0.00000
    337       2.9473      0.00000
    338       5.0477      0.00000
    339       5.1731      0.00000
    340       5.1948      0.00000
```

The mean potential at the atoms differs from the perfect cell's so that +0.190 eV is added to each, and the perfect cell's highest filled level, −0.081 eV, is taken away. The shares are from VASP's projections on the atoms.

| Spin | Band | Level (eV) | Filling | Atoms spanned | Largest shares |
|---|---|---|---|---|---|
| up | 336 | −1.00 | 1.00 | 21.3 | O8 7%, O6 7%, O3 6% |
| up | 337 | 3.15 | 0.00 | 31.5 | Zn85 5%, Zn89 5%, Zn97 5% |
| down | 334 | −0.86 | 0.78 | 22.7 | Zn88 11%, O4 8%, O8 7% |
| down | 335 | −0.84 | 0.23 | 16.8 | F30 16%, Zn84 10%, O2 7% |
| down | 337 | 3.22 | 0.00 | 31.7 | Zn85 5%, Zn89 5%, Zn97 5% |

The orbital that holds the hole, or part of it, spans 22.7 atoms and lies near the valence band's edge, so the hole has gone to the band. From this start the defect doesn't localise that carrier, so this isn't counted as a charge state of its own. The carrier is taken as free, which leaves out any weaker binding.

##### Charge −1

VASP printed this energy after each step of the relaxation, in eV, and then these last iterations.

```
   1 F= -.72346551E+03 E0= -.72346264E+03  d E =-.573442E-02  mag=     1.0000
   1 F= -.72524862E+03 E0= -.72524431E+03  d E =-.725249E+03  mag=     1.0000
   2 F= -.72536324E+03 E0= -.72536120E+03  d E =-.725363E+03  mag=     1.0000
   3 F= -.72556110E+03 E0= -.72555799E+03  d E =-.725561E+03  mag=     1.0000
   4 F= -.72426866E+03 E0= -.72426528E+03  d E =-.724269E+03  mag=     1.0000
   5 F= -.72547405E+03 E0= -.72546987E+03  d E =-.725474E+03  mag=     1.0000
   6 F= -.72558239E+03 E0= -.72557885E+03  d E =-.725582E+03  mag=     1.0000
   7 F= -.72561979E+03 E0= -.72561669E+03  d E =-.725620E+03  mag=     1.0000
   8 F= -.72555066E+03 E0= -.72554945E+03  d E =-.725551E+03  mag=     1.0000
   9 F= -.72566327E+03 E0= -.72566114E+03  d E =-.725663E+03  mag=     1.0000
  10 F= -.72568639E+03 E0= -.72568635E+03  d E =-.725686E+03  mag=     1.0000
  11 F= -.72572118E+03 E0= -.72572080E+03  d E =-.725721E+03  mag=     1.0000
  12 F= -.72573893E+03 E0= -.72573859E+03  d E =-.725739E+03  mag=     1.0000
  13 F= -.72574731E+03 E0= -.72574722E+03  d E =-.725747E+03  mag=     1.0000
  14 F= -.72550023E+03 E0= -.72550023E+03  d E =-.725500E+03  mag=     1.0000
  15 F= -.72575195E+03 E0= -.72575192E+03  d E =-.725752E+03  mag=     1.0000
  16 F= -.72574925E+03 E0= -.72574925E+03  d E =-.725749E+03  mag=     1.0000
  17 F= -.72575476E+03 E0= -.72575476E+03  d E =-.725755E+03  mag=     1.0000
  18 F= -.72526547E+03 E0= -.72526345E+03  d E =-.725265E+03  mag=     1.0000
  19 F= -.72573970E+03 E0= -.72573881E+03  d E =-.725740E+03  mag=     1.0000
  20 F= -.72575358E+03 E0= -.72575276E+03  d E =-.725754E+03  mag=     1.0000
  21 F= -.72553163E+03 E0= -.72553163E+03  d E =-.725532E+03  mag=     1.0000
  22 F= -.72575244E+03 E0= -.72575218E+03  d E =-.725752E+03  mag=     1.0000
   1 F= -.72575715E+03 E0= -.72575703E+03  d E =-.241103E-03  mag=     1.0000

       N       E                     dE             d eps       ncg     rms          rms(c)
DAV:   1    -0.725757144257E+03   -0.72576E+03   -0.16030E-04   768   0.870E-02    0.296E-02
DAV:   2    -0.725757148097E+03   -0.38394E-05   -0.47705E-05   736   0.199E-02    0.253E-02
DAV:   3    -0.725757147682E+03    0.41437E-06   -0.89899E-06   696   0.672E-03
   1 F= -.72575715E+03 E0= -.72575703E+03  d E =-.241103E-03  mag=     1.0000

  free  energy   TOTEN  =      -725.75714768 eV
  energy  without entropy=     -725.75690658  energy(sigma->0) =     -725.75702713
```

It started from the perfect crystal's positions, with the bonds round one or two ions bent to hold the extra charge, slightly shaken. In 24 steps F fell by 2.29 eV, E0 ended at −725.7570 eV, and the largest force ended at 0.049 eV/Å. The cell's moment is 1.00 μB. The relaxation and the second sampling of k took 99 min of wall time on 16 CPU cores.

Its atoms are O 1 to 8, F 9 to 64, Mg 65 to 83 and Zn 84 to 99. These are the relaxed atoms nearest to the defect, and any others that moved far or hold much spin, with the moments that VASP found in their spheres.

| Atom | From the defect (Å) | Offset x, y, z (Å) | Moved (Å) | Moment (μB) |
|---|---|---|---|---|
| F30 | 2.04 | −1.51 −0.01 1.37 | 0.09 | 0.00 |
| F57 | 2.23 | 1.93 −0.01 −1.13 | 0.50 | 0.01 |
| F62 | 2.26 | −0.71 1.76 −1.23 | 0.37 | 0.00 |
| F48 | 2.27 | −0.71 −1.77 −1.23 | 0.37 | 0.00 |
| F53 | 2.30 | 0.85 1.79 1.17 | 0.33 | 0.01 |
| F39 | 2.32 | 0.85 −1.81 1.17 | 0.35 | 0.01 |
| Mg67 | 3.01 | −0.02 3.01 0.00 | 0.08 | 0.00 |
| Mg77 | 3.03 | −0.02 −3.03 0.00 | 0.06 | 0.00 |
| F52 | 3.38 | 3.12 −0.01 1.29 | 0.23 | 0.01 |
| F63 | 3.43 | −3.12 −0.01 −1.43 | 0.02 | 0.00 |
| Mg70 | 3.50 | −2.21 1.52 2.25 | 0.09 | 0.00 |
| Mg65 | 3.51 | −2.21 −1.53 2.25 | 0.09 | 0.00 |
| Zn96 | 3.52 | 2.19 1.54 −2.29 | 0.16 | 0.00 |
| Zn92 | 3.53 | 2.19 −1.55 −2.29 | 0.16 | 0.00 |
| F15 | 3.69 | 1.72 3.07 −1.10 | 0.35 | 0.00 |
| F43 | 3.71 | 1.72 −3.09 −1.10 | 0.35 | 0.00 |
| O8 | 4.68 | 4.18 1.56 −1.41 | 0.09 | 0.11 |
| O6 | 4.68 | 4.18 −1.57 −1.41 | 0.09 | 0.11 |

VASP's levels round the last filled one were these, in eV.

```
 spin component 1
 k-point     1 :       0.2720    0.2700    0.4170
  band No.  band energies     occupation
    331      -1.1036      1.00000
    332      -1.0136      1.00000
    333      -0.9616      1.00000
    334      -0.9438      1.00000
    335      -0.8797      1.00000
    336      -0.8643      1.00000
    337       3.0775      0.00000
    338       5.1710      0.00000
    339       5.2823      0.00000
    340       5.3134      0.00000
    341       5.4307      0.00000
    342       6.4305      0.00000
 spin component 2
 k-point     1 :       0.2720    0.2700    0.4170
  band No.  band energies     occupation
    330      -1.0296      1.00000
    331      -1.0037      1.00000
    332      -0.9744      1.00000
    333      -0.9010      1.00000
    334      -0.8439      0.99999
    335      -0.8208      0.99723
    336      -0.7423      0.00277
    337       3.1255      0.00000
    338       5.2176      0.00000
    339       5.2998      0.00000
    340       5.3692      0.00000
    341       5.4893      0.00000
```

The mean potential at the atoms differs from the perfect cell's so that +0.156 eV is added to each, and the perfect cell's highest filled level, −0.081 eV, is taken away. The shares are from VASP's projections on the atoms.

| Spin | Band | Level (eV) | Filling | Atoms spanned | Largest shares |
|---|---|---|---|---|---|
| up | 336 | −0.63 | 1.00 | 5.4 | F30 40%, Zn88 8%, F53 7% |
| up | 337 | 3.31 | 0.00 | 31.8 | Zn85 5%, Zn89 5%, Zn97 5% |
| down | 335 | −0.58 | 1.00 | 14.6 | Zn88 15%, Zn84 13%, F53 8% |
| down | 336 | −0.51 | 0.00 | 18.1 | O6 9%, O8 9%, O2 7% |
| down | 337 | 3.36 | 0.00 | 32 | Zn85 5%, Zn89 5%, Zn97 5% |

The orbital that holds the hole, or part of it, spans 18.1 atoms and lies near the valence band's edge, so the hole has gone to the band. From this start the defect doesn't localise that carrier, so this isn't counted as a charge state of its own. The carrier is taken as free, which leaves out any weaker binding.

##### Charge −2

VASP printed this energy after each step of the relaxation, in eV, and then these last iterations.

```
   1 F= -.72324747E+03 E0= -.72324747E+03  d E =-.860639E-14
   1 F= -.72587639E+03 E0= -.72587639E+03  d E =-.725876E+03
   2 F= -.72610529E+03 E0= -.72610529E+03  d E =-.726105E+03
   3 F= -.72617696E+03 E0= -.72617696E+03  d E =-.726177E+03
   4 F= -.72621419E+03 E0= -.72621419E+03  d E =-.726214E+03
   5 F= -.72623453E+03 E0= -.72623453E+03  d E =-.726235E+03
   6 F= -.72623354E+03 E0= -.72623354E+03  d E =-.726234E+03
   7 F= -.72624674E+03 E0= -.72624674E+03  d E =-.726247E+03
   8 F= -.72624212E+03 E0= -.72624212E+03  d E =-.726242E+03
   9 F= -.72625024E+03 E0= -.72625024E+03  d E =-.726250E+03
  10 F= -.72625059E+03 E0= -.72625059E+03  d E =-.726251E+03
   1 F= -.72625074E+03 E0= -.72625074E+03  d E =-.479180E-11

       N       E                     dE             d eps       ncg     rms          rms(c)
...
DAV:   7    -0.726250855364E+03    0.20910E-02   -0.15178E-02   992   0.457E-01    0.657E-02
DAV:   8    -0.726251113180E+03   -0.25782E-03   -0.26392E-03   700   0.133E-01    0.913E-02
DAV:   9    -0.726250863841E+03    0.24934E-03   -0.52447E-05   384   0.251E-01    0.851E-02
DAV:  10    -0.726250318115E+03    0.54573E-03   -0.37126E-04   480   0.549E-01    0.426E-02
DAV:  11    -0.726250725845E+03   -0.40773E-03   -0.52009E-03   984   0.225E-01    0.856E-02
DAV:  12    -0.726250742668E+03   -0.16822E-04   -0.81939E-04   540   0.965E-02
   1 F= -.72625074E+03 E0= -.72625074E+03  d E =-.479180E-11

  free  energy   TOTEN  =      -726.25074267 eV
  energy  without entropy=     -726.25074267  energy(sigma->0) =     -726.25074267
```

At this charge every ion could keep its nominal one. It started from the perfect crystal's positions, slightly shaken. In 12 steps F fell by 3.00 eV, E0 ended at −726.2507 eV, and the largest force ended at 0.022 eV/Å. Its electrons are even in number, and this run had no unpaired spins. The relaxation and the second sampling of k took 18 min of wall time on 16 CPU cores.

Its atoms are O 1 to 8, F 9 to 64, Mg 65 to 83 and Zn 84 to 99. These are the relaxed atoms nearest to the defect, and any others that moved far.

| Atom | From the defect (Å) | Offset x, y, z (Å) | Moved (Å) |
|---|---|---|---|
| F30 | 2.04 | −1.52 −0.01 1.36 | 0.11 |
| F57 | 2.15 | 1.79 −0.01 −1.19 | 0.35 |
| F62 | 2.26 | −0.80 1.77 −1.16 | 0.29 |
| F48 | 2.28 | −0.80 −1.80 −1.16 | 0.32 |
| F53 | 2.31 | 0.79 1.78 1.23 | 0.36 |
| F39 | 2.33 | 0.79 −1.81 1.23 | 0.39 |
| Mg67 | 3.01 | 0.00 3.01 0.01 | 0.09 |
| Mg77 | 3.04 | 0.00 −3.04 0.01 | 0.06 |
| F52 | 3.31 | 3.07 −0.01 1.24 | 0.16 |
| F63 | 3.47 | −3.15 −0.01 −1.45 | 0.04 |
| Mg70 | 3.48 | −2.18 1.52 2.25 | 0.11 |
| Mg65 | 3.49 | −2.18 −1.54 2.25 | 0.11 |
| Zn96 | 3.55 | 2.25 1.52 −2.29 | 0.12 |
| Zn92 | 3.56 | 2.25 −1.56 −2.29 | 0.12 |

VASP's levels round the last filled one were these, in eV.

```
 k-point     1 :       0.2720    0.2700    0.4170
  band No.  band energies     occupation
    331      -0.6150      2.00000
    332      -0.5580      2.00000
    333      -0.4683      2.00000
    334      -0.3958      2.00000
    335      -0.3812      2.00000
    336      -0.2265      2.00000
    337       3.4129      0.00000
    338       5.4671      0.00000
    339       5.4867      0.00000
    340       5.6646      0.00000
    341       5.7567      0.00000
    342       6.4150      0.00000
```

The mean potential at the atoms differs from the perfect cell's so that +0.120 eV is added to each, and the perfect cell's highest filled level, −0.081 eV, is taken away. The shares are from VASP's projections on the atoms.

| Band | Level (eV) | Filling | Atoms spanned | Largest shares |
|---|---|---|---|---|
| 336 | −0.02 | 1.00 | 17.1 | O8 10%, O6 10%, O4 7% |
| 337 | 3.61 | 0.00 | 32 | Zn85 5%, Zn89 5%, Zn97 4% |

VASP's potentials at the atoms were these, in eV.

```
       1 -77.6658       2 -77.4599       3 -77.7045       4 -77.4626       5 -77.6597
       6 -77.3056       7 -77.5783       8 -77.2897       9 -82.9567      10 -82.5015
      11 -81.9288      12 -82.3513      13 -82.6577      14 -83.0007      15 -82.2000
      16 -81.7277      17 -82.8138      18 -82.7206      19 -82.5893      20 -81.7589
      21 -82.0637      22 -82.9894      23 -82.9592      24 -82.4495      25 -81.9269
      26 -82.3566      27 -82.6567      28 -83.0118      29 -82.2931      30 -80.2723
      31 -82.8160      32 -82.7195      33 -82.5800      34 -81.7577      35 -81.9288
      36 -82.9961      37 -82.9443      38 -82.5001      39 -80.7992      40 -82.2601
      41 -82.6270      42 -83.0096      43 -82.2119      44 -81.7238      45 -82.8462
      46 -82.6795      47 -82.5865      48 -80.4575      49 -82.0619      50 -82.9777
      51 -82.9361      52 -82.5891      53 -80.7986      54 -82.2598      55 -82.6343
      56 -83.0113      57 -81.4670      58 -81.9525      59 -82.8215      60 -82.6785
      61 -82.5111      62 -80.4625      63 -82.1760      64 -82.9818      65 -41.0403
      66 -42.2038      67 -40.5722      68 -41.7513      69 -42.1913      70 -41.0391
      71 -42.2019      72 -41.1958      73 -41.8166      74 -42.1906      75 -41.0705
      76 -42.1979      77 -40.5728      78 -41.8008      79 -42.1780      80 -41.0705
      81 -42.1986      82 -41.8147      83 -42.1798      84 -41.3428      85 -42.1844
      86 -42.1561      87 -41.9408      88 -41.3436      89 -42.1869      90 -42.1742
      91 -41.9870      92 -41.4072      93 -42.1416      94 -42.1590      95 -41.9446
      96 -41.4032      97 -42.1372      98 -42.1542      99 -41.8110
```

The point-charge model gives +0.852 eV for the images. Beyond 3.87 Å the 75 far atoms' potentials differ from the model's by +0.049 V, with a scatter of 0.139 V. So E_corr = 0.852 − (−2)(0.049) = +0.951 eV.

E_defect − E_perfect = −726.2507 − (−741.3311) = 15.080 eV.

With the second sampling of k the same atoms gave this.

```
   1 F= -.72623514E+03 E0= -.72623514E+03  d E =-.120196E-26
```

There the difference is −726.2351 − (−741.3143) = 15.079 eV. The error bar is √(0.001² + 0.278² + 0.000²), which is rounded to 0.28 eV.

Against the pure elements, with E_F = 0, E_f = 15.080 + (0.951) + (−4.028) + (−2)(−0.648) = 13.30 ± 0.28 eV. It becomes 13.30 + (−7.25) = 6.05 eV when F-rich and 13.30 + (−3.85) = 9.45 eV when F-poor.

##### Its transition levels

Only charge −2 counts as a state of its own, so no level is found.

#### The Mg interstitial, from void 1

##### Charge +2

VASP printed this energy after each step of the relaxation, in eV, and then these last iterations.

```
   1 F= -.75258486E+03 E0= -.75258486E+03  d E =-.703089E-29
   1 F= -.75303798E+03 E0= -.75303798E+03  d E =-.753038E+03
   2 F= -.75308900E+03 E0= -.75308900E+03  d E =-.753089E+03
   3 F= -.75310330E+03 E0= -.75310330E+03  d E =-.753103E+03
   4 F= -.75310785E+03 E0= -.75310785E+03  d E =-.753108E+03
   5 F= -.75311004E+03 E0= -.75311004E+03  d E =-.753110E+03
   6 F= -.75311051E+03 E0= -.75311051E+03  d E =-.753111E+03
   7 F= -.75310848E+03 E0= -.75310848E+03  d E =-.753108E+03
   8 F= -.75311128E+03 E0= -.75311128E+03  d E =-.753111E+03
   1 F= -.75311162E+03 E0= -.75311162E+03  d E =-.237415E-11

       N       E                     dE             d eps       ncg     rms          rms(c)
...
DAV:   9    -0.753111789410E+03    0.10677E-02   -0.52773E-04   504   0.519E-01    0.113E-01
DAV:  10    -0.753111276082E+03    0.51333E-03   -0.79864E-03   992   0.940E-01    0.100E-01
DAV:  11    -0.753112160688E+03   -0.88461E-03   -0.11372E-02   712   0.203E-01    0.183E-01
DAV:  12    -0.753111893151E+03    0.26754E-03   -0.37585E-04   376   0.108E-01    0.150E-01
DAV:  13    -0.753111670720E+03    0.22243E-03   -0.14186E-03   600   0.127E-01    0.648E-02
DAV:  14    -0.753111616079E+03    0.54641E-04   -0.12306E-03   584   0.116E-01
   1 F= -.75311162E+03 E0= -.75311162E+03  d E =-.237415E-11

  free  energy   TOTEN  =      -753.11161608 eV
  energy  without entropy=     -753.11161608  energy(sigma->0) =     -753.11161608
```

At this charge every ion could keep its nominal one. It started from PET-MAD's structure, slightly shaken. In 10 steps F fell by 0.53 eV, E0 ended at −753.1116 eV, and the largest force ended at 0.016 eV/Å. Its electrons are even in number, and this run had no unpaired spins. The relaxation and the second sampling of k took 33 min of wall time on 16 CPU cores.

Its atoms are O 1 to 8, F 9 to 64, Mg 65 to 85 and Zn 86 to 101. These are the relaxed atoms nearest to the defect, and any others that moved far.

| Atom | From the defect (Å) | Offset x, y, z (Å) | Moved (Å) |
|---|---|---|---|
| Mg85 (the defect's) | 0.00 | 0.00 0.00 0.00 |  |
| F61 | 1.91 | 1.24 0.00 1.45 | 0.02 |
| F32 | 1.95 | 0.41 1.40 −1.29 | 0.15 |
| F18 | 1.95 | 0.41 −1.40 −1.29 | 0.14 |
| F51 | 2.01 | −1.04 1.34 1.07 | 0.27 |
| F37 | 2.01 | −1.04 −1.34 1.07 | 0.27 |
| O3 | 2.48 | −2.08 0.00 −1.34 | 0.21 |
| Zn92 | 2.82 | −0.63 −0.02 −2.75 | 0.52 |
| Zn100 | 2.92 | −0.55 0.01 2.86 | 0.44 |
| Zn95 | 3.07 | −2.63 −1.57 −0.28 | 0.10 |
| Zn99 | 3.09 | −2.64 1.57 −0.30 | 0.11 |
| F28 | 3.16 | 2.87 0.00 −1.31 | 0.10 |
| F33 | 3.53 | 1.25 0.00 −3.31 | 0.10 |
| Mg74 | 3.58 | 2.21 1.53 −2.36 | 0.08 |

VASP's levels round the last filled one were these, in eV.

```
 k-point     1 :       0.2720    0.2700    0.4170
  band No.  band energies     occupation
    331      -0.8592      2.00000
    332      -0.7402      2.00000
    333      -0.6069      2.00000
    334      -0.5976      2.00000
    335      -0.5313      2.00000
    336      -0.3373      2.00000
    337       3.1225      0.00000
    338       5.0793      0.00000
    339       5.1636      0.00000
    340       5.3795      0.00000
    341       5.4861      0.00000
    342       6.4020      0.00000
```

The mean potential at the atoms differs from the perfect cell's so that −0.126 eV is added to each, and the perfect cell's highest filled level, −0.081 eV, is taken away. The shares are from VASP's projections on the atoms.

| Band | Level (eV) | Filling | Atoms spanned | Largest shares |
|---|---|---|---|---|
| 336 | −0.38 | 1.00 | 16.9 | O2 9%, O4 9%, O8 8% |
| 337 | 3.08 | 0.00 | 31.6 | Zn99 5%, Zn95 5%, O3 4% |

VASP's potentials at the atoms were these, in eV.

```
       1 -77.8231       2 -77.4971       3 -77.9335       4 -77.5083       5 -77.8102
       6 -77.5617       7 -77.8458       8 -77.5512       9 -83.2438      10 -82.6046
      11 -81.8909      12 -81.3930      13 -81.5211      14 -82.1951      15 -82.3220
      16 -81.4348      17 -81.6980      18 -83.2088      19 -82.4027      20 -81.5717
      21 -81.4100      22 -81.9846      23 -83.2210      24 -82.6156      25 -81.8953
      26 -81.3842      27 -81.5263      28 -82.3271      29 -82.3287      30 -81.4204
      31 -81.6973      32 -83.2063      33 -82.4553      34 -81.5749      35 -81.3989
      36 -81.9879      37 -83.3189      38 -82.6176      39 -81.8382      40 -81.3942
      41 -81.5199      42 -82.1924      43 -82.3027      44 -81.4390      45 -81.6961
      46 -82.8885      47 -82.4152      48 -81.5688      49 -81.3977      50 -81.9826
      51 -83.3173      52 -82.4627      53 -81.8478      54 -81.4009      55 -81.4905
      56 -82.2536      57 -82.3081      58 -81.4699      59 -81.6987      60 -82.8898
      61 -83.2437      62 -81.5653      63 -81.4098      64 -81.9780      65 -40.6011
      66 -40.9782      67 -40.8714      68 -40.6471      69 -41.6003      70 -40.6049
      71 -40.9924      72 -40.8582      73 -40.6457      74 -41.6061      75 -40.6030
      76 -40.9792      77 -40.8694      78 -40.6381      79 -41.6506      80 -40.5985
      81 -41.0376      82 -40.8776      83 -40.6387      84 -41.6492      85 -42.6220
      86 -41.4066      87 -42.1969      88 -42.3118      89 -41.9012      90 -41.4068
      91 -42.2021      92 -42.5352      93 -42.1106      94 -41.4686      95 -42.4246
      96 -42.3055      97 -41.9109      98 -41.4742      99 -42.4290     100 -42.6063
     101 -41.9181
```

The point-charge model gives +0.852 eV for the images. Beyond 3.87 Å the 80 far atoms' potentials differ from the model's by −0.023 V, with a scatter of 0.224 V. So E_corr = 0.852 − (+2)(−0.023) = +0.897 eV.

E_defect − E_perfect = −753.1116 − (−741.3311) = −11.780 eV.

With the second sampling of k the same atoms gave this.

```
   1 F= -.75309612E+03 E0= -.75309612E+03  d E =-.237251E-35
```

There the difference is −753.0961 − (−741.3143) = −11.782 eV. The error bar is √(0.001² + 0.448² + 0.000²), which is rounded to 0.45 eV.

Against the pure elements, with E_F = 0, E_f = −11.780 + (0.897) − (−4.028) + (+2)(−0.648) = −8.15 ± 0.45 eV. It becomes −8.15 − (−7.25) = −0.91 eV when F-rich and −8.15 − (−3.85) = −4.30 eV when F-poor.

##### Charge +1

VASP printed this energy after each step of the relaxation, in eV, and then these last iterations.

```
   1 F= -.74932079E+03 E0= -.74932078E+03  d E =-.707418E-06  mag=     1.0000
   1 F= -.74988769E+03 E0= -.74988769E+03  d E =-.749888E+03  mag=     1.0000
   2 F= -.74995028E+03 E0= -.74995028E+03  d E =-.749950E+03  mag=     1.0000
   3 F= -.74996386E+03 E0= -.74996386E+03  d E =-.749964E+03  mag=     1.0000
   4 F= -.74996193E+03 E0= -.74996193E+03  d E =-.749962E+03  mag=     1.0000
   5 F= -.74996471E+03 E0= -.74996471E+03  d E =-.749965E+03  mag=     1.0000
   6 F= -.74961110E+03 E0= -.74961110E+03  d E =-.749611E+03  mag=     1.0000
   7 F= -.74996326E+03 E0= -.74996326E+03  d E =-.749963E+03  mag=     1.0000
   8 F= -.74995725E+03 E0= -.74995725E+03  d E =-.749957E+03  mag=     1.0000
   9 F= -.74996347E+03 E0= -.74996347E+03  d E =-.749963E+03  mag=     1.0000
  10 F= -.74956400E+03 E0= -.74956400E+03  d E =-.749564E+03  mag=     1.0000
  11 F= -.74996150E+03 E0= -.74996150E+03  d E =-.749961E+03  mag=     1.0000
  12 F= -.74996553E+03 E0= -.74996553E+03  d E =-.749966E+03  mag=     1.0000
   1 F= -.74996587E+03 E0= -.74996587E+03  d E =-.144968E-06  mag=     1.0000

       N       E                     dE             d eps       ncg     rms          rms(c)
DAV:   1    -0.749965873128E+03   -0.74997E+03   -0.33390E-06   704   0.268E-02    0.136E-03
DAV:   2    -0.749965874247E+03   -0.11192E-05   -0.86279E-06   704   0.792E-03    0.442E-03
DAV:   3    -0.749965873879E+03    0.36821E-06   -0.12312E-06   704   0.290E-03
   1 F= -.74996587E+03 E0= -.74996587E+03  d E =-.144968E-06  mag=     1.0000

  free  energy   TOTEN  =      -749.96587388 eV
  energy  without entropy=     -749.96587373  energy(sigma->0) =     -749.96587381
```

It started from PET-MAD's structure, with the bonds round one or two ions bent to hold the extra charge, slightly shaken. In 14 steps F fell by 0.65 eV, E0 ended at −749.9659 eV, and the largest force ended at 0.049 eV/Å. The cell's moment is 1.00 μB. The relaxation and the second sampling of k took 41 min of wall time on 16 CPU cores.

Its atoms are O 1 to 8, F 9 to 64, Mg 65 to 85 and Zn 86 to 101. These are the relaxed atoms nearest to the defect, and any others that moved far or hold much spin, with the moments that VASP found in their spheres.

| Atom | From the defect (Å) | Offset x, y, z (Å) | Moved (Å) | Moment (μB) |
|---|---|---|---|---|
| Mg85 (the defect's) | 0.00 | 0.00 0.00 0.00 |  | 0.00 |
| F61 | 1.94 | 1.33 0.00 1.41 | 0.07 | 0.00 |
| F18 | 1.96 | 0.54 −1.41 −1.24 | 0.14 | 0.01 |
| F32 | 1.96 | 0.53 1.41 −1.24 | 0.16 | 0.01 |
| F37 | 2.00 | −0.96 −1.34 1.12 | 0.26 | 0.01 |
| F51 | 2.00 | −0.97 1.34 1.13 | 0.27 | 0.01 |
| O3 | 2.32 | −1.94 0.00 −1.28 | 0.30 | 0.03 |
| Zn92 | 2.82 | −0.59 0.00 −2.76 | 0.54 | 0.03 |
| Zn100 | 2.95 | −0.51 0.00 2.91 | 0.48 | 0.02 |
| Zn95 | 3.03 | −2.58 −1.56 −0.25 | 0.09 | 0.03 |
| Zn99 | 3.03 | −2.59 1.56 −0.25 | 0.09 | 0.03 |
| F28 | 3.27 | 2.99 0.01 −1.32 | 0.03 | 0.00 |
| F33 | 3.54 | 1.33 0.00 −3.28 | 0.09 | 0.00 |
| Mg69 | 3.59 | 2.26 −1.53 −2.34 | 0.07 | 0.00 |

VASP's levels round the last filled one were these, in eV.

```
 spin component 1
 k-point     1 :       0.2720    0.2700    0.4170
  band No.  band energies     occupation
    332      -0.4793      1.00000
    333      -0.3863      1.00000
    334      -0.3382      1.00000
    335      -0.2460      1.00000
    336      -0.0441      1.00000
    337       3.1848      1.00000
    338       5.0910      0.00000
    339       5.1874      0.00000
    340       5.4785      0.00000
    341       5.5786      0.00000
    342       6.4591      0.00000
    343       6.5771      0.00000
 spin component 2
 k-point     1 :       0.2720    0.2700    0.4170
  band No.  band energies     occupation
    331      -0.5944      1.00000
    332      -0.4494      1.00000
    333      -0.3567      1.00000
    334      -0.3014      1.00000
    335      -0.2002      1.00000
    336       0.0064      1.00000
    337       3.3190      0.00000
    338       5.2234      0.00000
    339       5.2876      0.00000
    340       5.5675      0.00000
    341       5.6902      0.00000
    342       6.5491      0.00000
```

The mean potential at the atoms differs from the perfect cell's so that −0.124 eV is added to each, and the perfect cell's highest filled level, −0.081 eV, is taken away. The shares are from VASP's projections on the atoms.

| Spin | Band | Level (eV) | Filling | Atoms spanned | Largest shares |
|---|---|---|---|---|---|
| up | 337 | 3.14 | 1.00 | 31.1 | Zn99 5%, Zn95 5%, O3 5% |
| up | 338 | 5.05 | 0.00 | 23.2 | Zn93 9%, O3 9%, Zn92 6% |
| down | 336 | −0.04 | 1.00 | 16.6 | O8 9%, O6 9%, O2 8% |
| down | 337 | 3.28 | 0.00 | 31.6 | Zn92 5%, Zn95 5%, Zn99 5% |

The orbital that holds the electron, or part of it, spans 31.1 atoms and lies near the conduction band's edge, so the electron has gone to the band. From this start the defect doesn't localise that carrier, so this isn't counted as a charge state of its own. The carrier is taken as free, which leaves out any weaker binding.

##### Charge 0

VASP printed this energy after each step of the relaxation, in eV, and then these last iterations.

```
   1 F= -.74580478E+03 E0= -.74580478E+03  d E =-.698548E-15
   1 F= -.74652022E+03 E0= -.74652022E+03  d E =-.746520E+03
   2 F= -.74660292E+03 E0= -.74660292E+03  d E =-.746603E+03
   3 F= -.74663167E+03 E0= -.74663167E+03  d E =-.746632E+03
   4 F= -.74664515E+03 E0= -.74664515E+03  d E =-.746645E+03
   5 F= -.74665324E+03 E0= -.74665324E+03  d E =-.746653E+03
   6 F= -.74666145E+03 E0= -.74666145E+03  d E =-.746661E+03
   7 F= -.74667085E+03 E0= -.74667085E+03  d E =-.746671E+03
   8 F= -.74668403E+03 E0= -.74668403E+03  d E =-.746684E+03
   9 F= -.74673122E+03 E0= -.74673122E+03  d E =-.746731E+03
  10 F= -.74666244E+03 E0= -.74666244E+03  d E =-.746662E+03
  11 F= -.74679716E+03 E0= -.74679716E+03  d E =-.746797E+03
  12 F= -.74680426E+03 E0= -.74680426E+03  d E =-.746804E+03
  13 F= -.74685365E+03 E0= -.74685365E+03  d E =-.746854E+03
  14 F= -.74686211E+03 E0= -.74686211E+03  d E =-.746862E+03
  15 F= -.74686461E+03 E0= -.74686461E+03  d E =-.746865E+03
  16 F= -.74686822E+03 E0= -.74686822E+03  d E =-.746868E+03
  17 F= -.74686739E+03 E0= -.74686739E+03  d E =-.746867E+03
  18 F= -.74686908E+03 E0= -.74686908E+03  d E =-.746869E+03
   1 F= -.74686990E+03 E0= -.74686990E+03  d E =-.294687E-22
   1 F= -.74666888E+03 E0= -.74666888E+03  d E =-.186242E-18
   1 F= -.74686334E+03 E0= -.74686334E+03  d E =-.152121E-14
   1 F= -.74687001E+03 E0= -.74687001E+03  d E =-.333303E-19

       N       E                     dE             d eps       ncg     rms          rms(c)
...
DAV:   6    -0.746871439204E+03    0.29099E-02   -0.14275E-02  1000   0.421E-01    0.285E-01
DAV:   7    -0.746870488664E+03    0.95054E-03   -0.49918E-03   992   0.286E-01    0.154E-01
DAV:   8    -0.746870285798E+03    0.20287E-03   -0.11259E-03   656   0.175E-01    0.116E-01
DAV:   9    -0.746869717900E+03    0.56790E-03   -0.31468E-04   448   0.486E-01    0.468E-02
DAV:  10    -0.746869932088E+03   -0.21419E-03   -0.37458E-03   984   0.290E-01    0.972E-02
DAV:  11    -0.746870010427E+03   -0.78339E-04   -0.17486E-03   680   0.104E-01
   1 F= -.74687001E+03 E0= -.74687001E+03  d E =-.333303E-19

  free  energy   TOTEN  =      -746.87001043 eV
  energy  without entropy=     -746.87001043  energy(sigma->0) =     -746.87001043
```

It has 2 electrons more than the nominal charges would give. It started from PET-MAD's structure, slightly shaken. In 23 steps F fell by 1.07 eV, E0 ended at −746.8700 eV, and the largest force ended at 0.069 eV/Å. Its electrons are even in number, and this run had no unpaired spins. The relaxation and the second sampling of k took 40 min of wall time on 16 CPU cores.

Its atoms are O 1 to 8, F 9 to 64, Mg 65 to 85 and Zn 86 to 101. These are the relaxed atoms nearest to the defect, and any others that moved far.

| Atom | From the defect (Å) | Offset x, y, z (Å) | Moved (Å) |
|---|---|---|---|
| Mg85 (the defect's) | 0.00 | 0.00 0.00 0.00 |  |
| F61 | 1.96 | 1.34 0.01 1.42 | 0.12 |
| F32 | 1.97 | 0.56 1.56 −1.06 | 0.24 |
| F18 | 1.97 | 0.57 −1.56 −1.05 | 0.25 |
| O3 | 2.04 | −1.78 −0.01 −0.99 | 0.61 |
| F37 | 2.07 | −0.95 −1.34 1.27 | 0.31 |
| F51 | 2.08 | −0.95 1.35 1.26 | 0.31 |
| Zn100 | 2.96 | −0.61 0.02 2.90 | 0.44 |
| Zn99 | 2.99 | −2.55 1.55 −0.15 | 0.04 |
| Zn95 | 2.99 | −2.54 −1.58 −0.14 | 0.07 |
| Zn92 | 3.10 | −1.06 0.01 −2.92 | 0.89 |
| F28 | 3.24 | 2.96 0.00 −1.32 | 0.03 |
| F33 | 3.26 | 1.06 0.00 −3.09 | 0.22 |
| Mg69 | 3.48 | 2.12 −1.53 −2.30 | 0.05 |
| F9 | 4.22 | −1.00 −2.02 −3.57 | 0.52 |
| F23 | 4.23 | −0.98 2.04 −3.57 | 0.54 |

VASP's levels round the last filled one were these, in eV.

```
 k-point     1 :       0.2720    0.2700    0.4170
  band No.  band energies     occupation
    332      -0.2847      2.00000
    333      -0.1369      2.00000
    334      -0.1128      2.00000
    335       0.0054      2.00000
    336       0.2291      2.00000
    337       2.5681      2.00000
    338       4.4512      0.00000
    339       5.1121      0.00000
    340       5.6718      0.00000
    341       5.9554      0.00000
    342       6.4226      0.00000
    343       6.5237      0.00000
```

The mean potential at the atoms differs from the perfect cell's so that −0.126 eV is added to each, and the perfect cell's highest filled level, −0.081 eV, is taken away. The shares are from VASP's projections on the atoms.

| Band | Level (eV) | Filling | Atoms spanned | Largest shares |
|---|---|---|---|---|
| 336 | 0.18 | 1.00 | 16.6 | O6 9%, O8 9%, Zn101 8% |
| 337 | 2.52 | 1.00 | 13.2 | Zn92 18%, Zn93 11%, O3 9% |
| 338 | 4.41 | 0.00 | 27.6 | Zn92 8%, O3 6%, O7 5% |

E_defect − E_perfect = −746.8700 − (−741.3311) = −5.539 eV.

With the second sampling of k the same atoms gave this.

```
   1 F= -.74683530E+03 E0= -.74683530E+03  d E =-.453320E-25
```

There the difference is −746.8353 − (−741.3143) = −5.521 eV. The error bar is √(0.018² + 0.001²), which is rounded to 0.02 eV.

Against the pure elements, with E_F = 0, E_f = −5.539 − (−4.028) = −1.51 ± 0.02 eV. It becomes −1.51 − (−7.25) = 5.73 eV when F-rich and −1.51 − (−3.85) = 2.33 eV when F-poor.

##### Its transition levels

Its lowest states cross where E_F = (−1.51 − (−8.15))/2 = 3.32 eV, from +2 to 0.

#### The Mg-on-Zn antisite, on site Zn1

##### Charge 0

VASP printed this energy after each step of the relaxation, in eV, and then these last iterations.

```
   1 F= -.74038998E+03 E0= -.74038998E+03  d E =-.884788E-20
   1 F= -.74045826E+03 E0= -.74045826E+03  d E =-.740458E+03
   2 F= -.74046699E+03 E0= -.74046699E+03  d E =-.740467E+03
   3 F= -.74046951E+03 E0= -.74046951E+03  d E =-.740470E+03
   4 F= -.74046890E+03 E0= -.74046890E+03  d E =-.740469E+03
   5 F= -.74047063E+03 E0= -.74047063E+03  d E =-.740471E+03
   6 F= -.74047108E+03 E0= -.74047108E+03  d E =-.740471E+03
   1 F= -.74047188E+03 E0= -.74047188E+03  d E =-.166958E-25

       N       E                     dE             d eps       ncg     rms          rms(c)
...
DAV:   3    -0.740479180144E+03    0.95034E-02   -0.72821E-03   888   0.551E-01    0.462E-01
DAV:   4    -0.740470570128E+03    0.86100E-02   -0.28858E-02  1104   0.134E+00    0.111E-01
DAV:   5    -0.740473261857E+03   -0.26917E-02   -0.32598E-02   896   0.474E-01    0.265E-01
DAV:   6    -0.740472664509E+03    0.59735E-03   -0.22698E-03   680   0.164E-01    0.184E-01
DAV:   7    -0.740471937847E+03    0.72666E-03   -0.42291E-03   920   0.301E-01    0.454E-02
DAV:   8    -0.740471880200E+03    0.57648E-04   -0.37340E-04   392   0.141E-01
   1 F= -.74047188E+03 E0= -.74047188E+03  d E =-.166958E-25

  free  energy   TOTEN  =      -740.47188020 eV
  energy  without entropy=     -740.47188020  energy(sigma->0) =     -740.47188020
```

At this charge every ion could keep its nominal one. It started from PET-MAD's structure, slightly shaken. In 8 steps F fell by 0.08 eV, E0 ended at −740.4719 eV, and the largest force ended at 0.022 eV/Å. Its electrons are even in number, and this run had no unpaired spins. The relaxation and the second sampling of k took 12 min of wall time on 16 CPU cores.

Its atoms are O 1 to 8, F 9 to 64, Mg 65 to 85 and Zn 86 to 100. These are the relaxed atoms nearest to the defect, and any others that moved far.

| Atom | From the defect (Å) | Offset x, y, z (Å) | Moved (Å) |
|---|---|---|---|
| Mg85 (the defect's) | 0.00 | 0.00 0.00 0.00 | 0.07 |
| F25 | 1.96 | −1.46 −0.01 −1.31 | 0.01 |
| F15 | 1.99 | −0.80 1.49 1.04 | 0.06 |
| F57 | 1.99 | −0.80 −1.49 1.04 | 0.06 |
| F38 | 1.99 | 0.74 1.48 −1.11 | 0.08 |
| F24 | 1.99 | 0.74 −1.48 −1.11 | 0.09 |
| O8 | 2.04 | 1.80 0.00 0.97 | 0.04 |
| Zn94 | 3.08 | 0.06 −3.08 0.05 | 0.02 |
| Zn86 | 3.08 | 0.06 3.08 0.04 | 0.01 |
| Zn89 | 3.32 | 2.11 1.53 2.06 | 0.01 |
| Zn100 | 3.33 | 2.11 −1.53 2.07 | 0.02 |
| Zn98 | 3.34 | 3.33 −0.01 −0.23 | 0.05 |
| F62 | 3.44 | −3.13 −0.01 1.44 | 0.01 |
| Mg77 | 3.56 | −2.27 1.54 −2.27 | 0.01 |

VASP's levels round the last filled one were these, in eV.

```
 k-point     1 :       0.2720    0.2700    0.4170
  band No.  band energies     occupation
    326      -0.5982      2.00000
    327      -0.5408      2.00000
    328      -0.4623      2.00000
    329      -0.3732      2.00000
    330      -0.3325      2.00000
    331      -0.0562      2.00000
    332       3.5950      0.00000
    333       5.6453      0.00000
    334       5.7689      0.00000
    335       5.7843      0.00000
    336       5.9211      0.00000
    337       6.7608      0.00000
```

The mean potential at the atoms differs from the perfect cell's so that −0.021 eV is added to each, and the perfect cell's highest filled level, −0.081 eV, is taken away. The shares are from VASP's projections on the atoms.

| Band | Level (eV) | Filling | Atoms spanned | Largest shares |
|---|---|---|---|---|
| 331 | 0.00 | 1.00 | 17.7 | O8 8%, O2 7%, O6 7% |
| 332 | 3.66 | 0.00 | 31.6 | Zn87 4%, Zn91 4%, Zn95 4% |

E_defect − E_perfect = −740.4719 − (−741.3311) = 0.859 eV.

With the second sampling of k the same atoms gave this.

```
   1 F= -.74045561E+03 E0= -.74045561E+03  d E =-.161184E-32
```

There the difference is −740.4556 − (−741.3143) = 0.859 eV. The error bar is √(0.001² + 0.002²), which is rounded to 0.01 eV.

Against the pure elements, with E_F = 0, E_f = 0.859 − (−4.028) + (−8.562) = −3.67 ± 0.01 eV. It becomes −3.67 − (−7.25) + (−3.37) = 0.20 eV when F-rich and −3.67 − (−3.85) + (0.03) = 0.20 eV when F-poor.

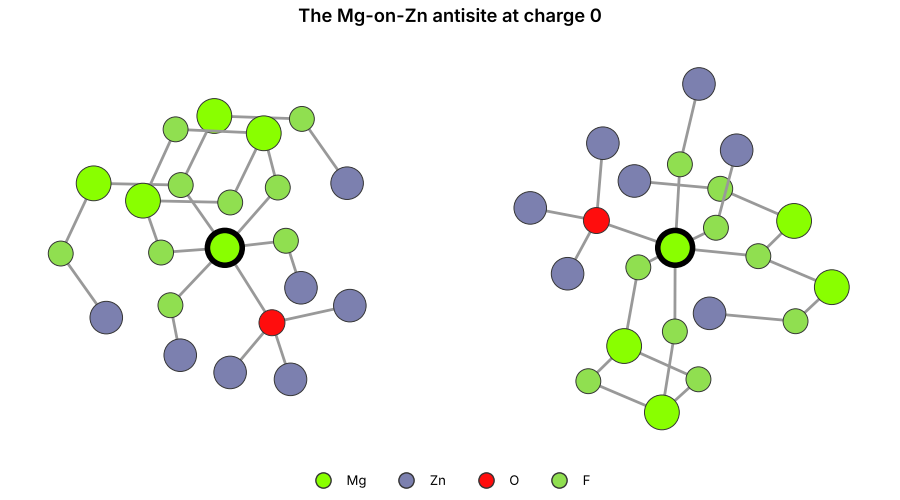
The relaxed atoms within 3.7 Å of the Mg-on-Zn antisite at charge 0, in two views. The defect's own atom has a thick black ring. No atom here has moved over 0.1 Å.

##### Its transition levels

Only charge 0 counts as a state of its own, so no level is found.

#### The Zn vacancy, on site Zn4

##### Charge 0

VASP printed this energy after each step of the relaxation, in eV, and then these last iterations.

```
   1 F= -.72598155E+03 E0= -.72598155E+03  d E =-.120728E-15  mag=     2.0000
   1 F= -.72645679E+03 E0= -.72645679E+03  d E =-.726457E+03  mag=     2.0000
   2 F= -.72649865E+03 E0= -.72649865E+03  d E =-.726499E+03  mag=     2.0000
   3 F= -.72651229E+03 E0= -.72651229E+03  d E =-.726512E+03  mag=     2.0000
   4 F= -.72651480E+03 E0= -.72651480E+03  d E =-.726515E+03  mag=     2.0000
   5 F= -.72647350E+03 E0= -.72647350E+03  d E =-.726474E+03  mag=     2.0000
   6 F= -.72651448E+03 E0= -.72651448E+03  d E =-.726514E+03  mag=     2.0000
   7 F= -.72648566E+03 E0= -.72648566E+03  d E =-.726486E+03  mag=     2.0000
   8 F= -.72651273E+03 E0= -.72651273E+03  d E =-.726513E+03  mag=     2.0000
   9 F= -.72651373E+03 E0= -.72651373E+03  d E =-.726514E+03  mag=     2.0000
  10 F= -.72645985E+03 E0= -.72645985E+03  d E =-.726460E+03  mag=     2.0000
  11 F= -.72651414E+03 E0= -.72651414E+03  d E =-.726514E+03  mag=     2.0000
  12 F= -.72650805E+03 E0= -.72650805E+03  d E =-.726508E+03  mag=     2.0000
   1 F= -.72650912E+03 E0= -.72650912E+03  d E =-.147908E-10  mag=     2.0000

       N       E                     dE             d eps       ncg     rms          rms(c)
DAV:   1    -0.726509114406E+03   -0.72651E+03   -0.16363E-04   752   0.247E-01    0.550E-02
DAV:   2    -0.726509124225E+03   -0.98194E-05   -0.12781E-04   728   0.201E-02    0.521E-02
DAV:   3    -0.726509124630E+03   -0.40437E-06   -0.18261E-05   688   0.109E-02
   1 F= -.72650912E+03 E0= -.72650912E+03  d E =-.147908E-10  mag=     2.0000

  free  energy   TOTEN  =      -726.50912463 eV
  energy  without entropy=     -726.50912463  energy(sigma->0) =     -726.50912463
```

It has 2 holes more than the nominal charges would give. It started from PET-MAD's structure, with the bonds round one or two ions bent to hold the extra charge, slightly shaken. In 14 steps F fell by 0.53 eV, E0 ended at −726.5091 eV, and the largest force ended at 0.165 eV/Å. The cell's moment is 2.00 μB. The relaxation and the second sampling of k took 34 min of wall time on 16 CPU cores.

Its atoms are O 1 to 8, F 9 to 64, Mg 65 to 84 and Zn 85 to 99. These are the relaxed atoms nearest to the defect, and any others that moved far or hold much spin, with the moments that VASP found in their spheres.

| Atom | From the defect (Å) | Offset x, y, z (Å) | Moved (Å) | Moment (μB) |
|---|---|---|---|---|
| O6 | 1.96 | −0.29 −1.58 −1.12 | 0.04 | 0.48 |
| O8 | 1.98 | −0.28 1.58 −1.15 | 0.05 | 0.48 |
| F52 | 2.01 | −1.27 −0.01 1.55 | 0.16 | 0.01 |
| O7 | 2.15 | 1.68 −0.01 1.34 | 0.20 | 0.23 |
| Zn94 | 3.01 | 1.25 −1.51 −2.28 | 0.06 | 0.03 |
| Zn90 | 3.01 | 1.18 1.50 2.33 | 0.09 | 0.02 |
| Zn98 | 3.01 | 1.28 1.50 −2.28 | 0.07 | 0.03 |
| Zn88 | 3.01 | −0.01 3.01 0.05 | 0.10 | 0.04 |
| Zn86 | 3.03 | 1.19 −1.52 2.33 | 0.07 | 0.02 |
| Zn96 | 3.04 | −0.01 −3.04 0.04 | 0.08 | 0.04 |
| F57 | 3.13 | −2.97 −0.01 −1.01 | 0.07 | 0.00 |
| F37 | 3.20 | 2.64 −1.57 −0.89 | 0.04 | 0.00 |
| F51 | 3.20 | 2.65 1.57 −0.89 | 0.03 | 0.00 |
| Zn97 | 3.26 | −2.10 1.52 −1.98 | 0.09 | 0.01 |

VASP's levels round the last filled one were these, in eV.

```
 spin component 1
 k-point     1 :       0.2720    0.2700    0.4170
  band No.  band energies     occupation
    326      -0.8080      1.00000
    327      -0.7976      1.00000
    328      -0.7630      1.00000
    329      -0.6948      1.00000
    330      -0.5317      1.00000
    331      -0.4615      1.00000
    332       3.6236      0.00000
    333       5.5411      0.00000
    334       5.6928      0.00000
    335       5.7376      0.00000
    336       6.0576      0.00000
    337       6.6553      0.00000
 spin component 2
 k-point     1 :       0.2720    0.2700    0.4170
  band No.  band energies     occupation
    324      -0.7655      1.00000
    325      -0.7332      1.00000
    326      -0.6563      1.00000
    327      -0.4974      1.00000
    328      -0.4398      1.00000
    329      -0.1371      1.00000
    330       0.0439      0.00000
    331       0.1705      0.00000
    332       3.7196      0.00000
    333       5.5831      0.00000
    334       5.7913      0.00000
    335       5.8042      0.00000
```

The mean potential at the atoms differs from the perfect cell's so that +0.142 eV is added to each, and the perfect cell's highest filled level, −0.081 eV, is taken away. The shares are from VASP's projections on the atoms.

| Spin | Band | Level (eV) | Filling | Atoms spanned | Largest shares |
|---|---|---|---|---|---|
| up | 331 | −0.24 | 1.00 | 14.7 | O7 14%, Zn86 9%, Zn90 9% |
| up | 332 | 3.85 | 0.00 | 31.1 | Zn92 6%, Zn88 5%, Zn94 5% |
| down | 329 | 0.09 | 1.00 | 4.5 | O7 45%, Zn99 7%, Zn90 6% |
| down | 330 | 0.27 | 0.00 | 8.5 | O7 20%, O8 19%, O6 17% |
| down | 331 | 0.39 | 0.00 | 5.7 | O6 30%, O8 28%, Zn96 5% |

E_defect − E_perfect = −726.5091 − (−741.3311) = 14.822 eV.

With the second sampling of k the same atoms gave this.

```
   1 F= -.72649859E+03 E0= -.72649859E+03  d E =-.387715E-11  mag=     2.0000
```

There the difference is −726.4986 − (−741.3143) = 14.816 eV. The error bar is √(0.006² + 0.012²), which is rounded to 0.02 eV.

Against the pure elements, with E_F = 0, E_f = 14.822 + (−8.562) = 6.26 ± 0.02 eV. It becomes 6.26 + (−3.37) = 2.89 eV when F-rich and 6.26 + (0.03) = 6.29 eV when F-poor.

##### Charge −1

VASP printed this energy after each step of the relaxation, in eV, and then these last iterations.

```
   1 F= -.72464254E+03 E0= -.72464254E+03  d E =-.181590E-12  mag=     1.0000
   1 F= -.72610509E+03 E0= -.72610509E+03  d E =-.726105E+03  mag=     1.0000
   2 F= -.72620345E+03 E0= -.72620345E+03  d E =-.726203E+03  mag=     1.0000
   3 F= -.72623577E+03 E0= -.72623575E+03  d E =-.726236E+03  mag=     1.0000
   4 F= -.72624570E+03 E0= -.72624570E+03  d E =-.726246E+03  mag=     1.0000
   5 F= -.72600636E+03 E0= -.72600636E+03  d E =-.726006E+03  mag=     1.0000
   6 F= -.72622927E+03 E0= -.72622927E+03  d E =-.726229E+03  mag=     1.0000
   7 F= -.72623257E+03 E0= -.72623257E+03  d E =-.726233E+03  mag=     1.0000
   8 F= -.72571731E+03 E0= -.72571731E+03  d E =-.725717E+03  mag=     1.0000
   9 F= -.72619646E+03 E0= -.72619646E+03  d E =-.726196E+03  mag=     1.0000
  10 F= -.72623374E+03 E0= -.72623374E+03  d E =-.726234E+03  mag=     1.0000
  11 F= -.72624598E+03 E0= -.72624598E+03  d E =-.726246E+03  mag=     1.0000
  12 F= -.72613815E+03 E0= -.72613814E+03  d E =-.726138E+03  mag=     1.0000
   1 F= -.72624704E+03 E0= -.72624704E+03  d E =-.355019E-05  mag=     1.0000

       N       E                     dE             d eps       ncg     rms          rms(c)
DAV:   1    -0.726247028457E+03   -0.72625E+03   -0.63262E-04   768   0.137E-01    0.102E-01
DAV:   2    -0.726247036847E+03   -0.83906E-05   -0.25689E-04   784   0.516E-02    0.754E-02
DAV:   3    -0.726247042705E+03   -0.58580E-05   -0.36523E-05   736   0.151E-02
   1 F= -.72624704E+03 E0= -.72624704E+03  d E =-.355019E-05  mag=     1.0000

  free  energy   TOTEN  =      -726.24704271 eV
  energy  without entropy=     -726.24703916  energy(sigma->0) =     -726.24704093
```

It has 1 hole more than the nominal charges would give. It started from the perfect crystal's positions, with the bonds round one or two ions bent to hold the extra charge, slightly shaken. In 14 steps F fell by 1.60 eV, E0 ended at −726.2470 eV, and the largest force ended at 0.067 eV/Å. The cell's moment is 1.00 μB. The relaxation and the second sampling of k took 46 min of wall time on 16 CPU cores.

Its atoms are O 1 to 8, F 9 to 64, Mg 65 to 84 and Zn 85 to 99. These are the relaxed atoms nearest to the defect, and any others that moved far or hold much spin, with the moments that VASP found in their spheres.

| Atom | From the defect (Å) | Offset x, y, z (Å) | Moved (Å) | Moment (μB) |
|---|---|---|---|---|
| O8 | 1.92 | −0.28 1.51 −1.16 | 0.07 | 0.28 |
| O6 | 2.00 | −0.29 −1.59 −1.18 | 0.09 | 0.29 |
| F52 | 2.01 | −1.30 −0.03 1.53 | 0.12 | 0.00 |
| O7 | 2.16 | 1.68 −0.01 1.36 | 0.22 | 0.03 |
| Zn88 | 2.94 | 0.03 2.93 0.03 | 0.17 | 0.03 |
| Zn98 | 3.00 | 1.26 1.50 −2.27 | 0.08 | 0.02 |
| Zn96 | 3.00 | 0.03 −3.00 0.03 | 0.10 | 0.03 |
| Zn90 | 3.01 | 1.20 1.49 2.32 | 0.09 | 0.01 |
| Zn94 | 3.01 | 1.26 −1.52 −2.27 | 0.04 | 0.02 |
| Zn86 | 3.03 | 1.20 −1.51 2.33 | 0.05 | 0.01 |
| F57 | 3.19 | −3.01 −0.04 −1.07 | 0.13 | 0.00 |
| Zn97 | 3.22 | −2.03 1.49 −2.01 | 0.07 | 0.01 |
| F37 | 3.25 | 2.70 −1.57 −0.91 | 0.07 | 0.00 |
| F51 | 3.26 | 2.70 1.57 −0.90 | 0.06 | 0.00 |

VASP's levels round the last filled one were these, in eV.

```
 spin component 1
 k-point     1 :       0.2720    0.2700    0.4170
  band No.  band energies     occupation
    326      -0.3409      1.00000
    327      -0.2735      1.00000
    328      -0.1872      1.00000
    329       0.1032      1.00000
    330       0.2309      1.00000
    331       0.3943      1.00000
    332       4.0051      0.00000
    333       5.7197      0.00000
    334       6.0577      0.00000
    335       6.1143      0.00000
    336       6.4226      0.00000
    337       6.5017      0.00000
 spin component 2
 k-point     1 :       0.2720    0.2700    0.4170
  band No.  band energies     occupation
    325      -0.2749      1.00000
    326      -0.1719      1.00000
    327       0.0300      1.00000
    328       0.0791      1.00000
    329       0.3928      1.00000
    330       0.4913      0.99997
    331       0.6049      0.00003
    332       4.0599      0.00000
    333       5.7360      0.00000
    334       6.0956      0.00000
    335       6.1590      0.00000
    336       6.4764      0.00000
```

The mean potential at the atoms differs from the perfect cell's so that +0.130 eV is added to each, and the perfect cell's highest filled level, −0.081 eV, is taken away. The shares are from VASP's projections on the atoms.

| Spin | Band | Level (eV) | Filling | Atoms spanned | Largest shares |
|---|---|---|---|---|---|
| up | 329 | 0.31 | 1.00 | 9.7 | O7 23%, Zn99 15%, Zn90 9% |
| up | 330 | 0.44 | 1.00 | 9.4 | O7 22%, Zn86 14%, Zn90 13% |
| up | 331 | 0.61 | 1.00 | 2.2 | O7 66%, Zn99 8%, Zn86 7% |
| up | 332 | 4.22 | 0.00 | 31.9 | Zn92 5%, Zn88 5%, Zn96 5% |
| down | 327 | 0.24 | 1.00 | 12.6 | O7 19%, Zn86 10%, Zn90 10% |
| down | 328 | 0.29 | 1.00 | 9.7 | O7 23%, Zn99 15%, Zn90 9% |
| down | 329 | 0.60 | 1.00 | 5.4 | O7 40%, Zn86 8%, Zn90 8% |
| down | 330 | 0.70 | 1.00 | 6.8 | O7 32%, O6 13%, O8 12% |
| down | 331 | 0.82 | 0.00 | 6.5 | O6 27%, O8 26%, Zn96 5% |

VASP's potentials at the atoms were these, in eV.

```
       1 -77.2416       2 -77.1214       3 -77.2698       4 -77.1365       5 -77.2303
       6 -77.1148       7 -76.0397       8 -77.0656       9 -82.2407      10 -82.3992
      11 -82.3414      12 -82.7060      13 -82.7327      14 -82.5653      15 -82.3650
      16 -82.5082      17 -82.7159      18 -82.0532      19 -81.8990      20 -82.4707
      21 -82.6596      22 -82.6615      23 -82.2375      24 -82.3772      25 -82.3054
      26 -82.7100      27 -82.7250      28 -82.5862      29 -82.2678      30 -82.5478
      31 -82.7174      32 -82.0509      33 -82.0464      34 -82.4868      35 -82.6599
      36 -82.6592      37 -82.3100      38 -82.3817      39 -82.2346      40 -82.7068
      41 -82.7356      42 -82.5662      43 -82.3598      44 -82.5179      45 -82.7230
      46 -81.9697      47 -81.8963      48 -82.4745      49 -82.6566      50 -82.6781
      51 -82.3138      52 -81.2246      53 -82.2334      54 -82.7056      55 -82.7302
      56 -82.5619      57 -82.4145      58 -82.5319      59 -82.7219      60 -81.9726
      61 -82.0525      62 -82.4713      63 -82.6502      64 -82.6792      65 -41.8968
      66 -41.9537      67 -41.7104      68 -42.0096      69 -41.6247      70 -41.9091
      71 -41.9457      72 -41.6860      73 -42.0081      74 -41.6197      75 -41.9042
      76 -41.9534      77 -41.6996      78 -42.0045      79 -41.5995      80 -41.8966
      81 -41.9545      82 -41.6550      83 -42.0083      84 -41.6029      85 -41.4115
      86 -41.4024      87 -41.5051      88 -41.7963      89 -41.4118      90 -41.4089
      91 -41.5247      92 -41.7313      93 -41.6007      94 -41.7436      95 -41.5039
      96 -41.8132      97 -41.6036      98 -41.7381      99 -41.2848
```

The point-charge model gives +0.213 eV for the images. Beyond 3.87 Å the 75 far atoms' potentials differ from the model's by +0.084 V, with a scatter of 0.080 V. So E_corr = 0.213 − (−1)(0.084) = +0.297 eV.

E_defect − E_perfect = −726.2470 − (−741.3311) = 15.084 eV.

With the second sampling of k the same atoms gave this.

```
   1 F= -.72623358E+03 E0= -.72623358E+03  d E =-.151697E-05  mag=     1.0000
```

There the difference is −726.2336 − (−741.3143) = 15.081 eV. The error bar is √(0.003² + 0.080² + 0.006²), which is rounded to 0.08 eV.

Against the pure elements, with E_F = 0, E_f = 15.084 + (0.297) + (−8.562) + (−1)(−0.648) = 7.47 ± 0.08 eV. It becomes 7.47 + (−3.37) = 4.09 eV when F-rich and 7.47 + (0.03) = 7.49 eV when F-poor.

##### Charge −2

VASP printed this energy after each step of the relaxation, in eV, and then these last iterations.

```
   1 F= -.72269730E+03 E0= -.72269730E+03  d E =-.282477E-41
   1 F= -.72516789E+03 E0= -.72516789E+03  d E =-.725168E+03
   2 F= -.72560035E+03 E0= -.72560035E+03  d E =-.725600E+03
   3 F= -.72513812E+03 E0= -.72513812E+03  d E =-.725138E+03
   4 F= -.72534783E+03 E0= -.72534783E+03  d E =-.725348E+03
   5 F= -.72536306E+03 E0= -.72536306E+03  d E =-.725363E+03
   6 F= -.72537144E+03 E0= -.72537144E+03  d E =-.725371E+03
   7 F= -.72537712E+03 E0= -.72537712E+03  d E =-.725377E+03
   8 F= -.72538057E+03 E0= -.72538057E+03  d E =-.725381E+03
   9 F= -.72538138E+03 E0= -.72538138E+03  d E =-.725381E+03
  10 F= -.72538261E+03 E0= -.72538261E+03  d E =-.725383E+03
  11 F= -.72538238E+03 E0= -.72538238E+03  d E =-.725382E+03
  12 F= -.72538313E+03 E0= -.72538313E+03  d E =-.725383E+03
   1 F= -.72538333E+03 E0= -.72538333E+03  d E =-.298604E-36
   1 F= -.72534011E+03 E0= -.72534011E+03  d E =-.443787E-13
   1 F= -.72533995E+03 E0= -.72533995E+03  d E =-.856985E-13
   1 F= -.72536523E+03 E0= -.72536523E+03  d E =-.725365E+03
   2 F= -.72537624E+03 E0= -.72537624E+03  d E =-.725376E+03
   3 F= -.72537986E+03 E0= -.72537986E+03  d E =-.725380E+03
   4 F= -.72538216E+03 E0= -.72538216E+03  d E =-.725382E+03
   1 F= -.72538352E+03 E0= -.72538352E+03  d E =-.293900E-36

       N       E                     dE             d eps       ncg     rms          rms(c)
...
DAV:   7    -0.725387971860E+03    0.12765E-01   -0.80454E-02   976   0.137E+00    0.209E-01
DAV:   8    -0.725387572344E+03    0.39952E-03   -0.15230E-02   920   0.421E-01    0.207E-01
DAV:   9    -0.725383866788E+03    0.37056E-02   -0.14746E-03   656   0.100E+00    0.110E-01
DAV:  10    -0.725382022712E+03    0.18441E-02   -0.94256E-03  1176   0.134E+00    0.108E-01
DAV:  11    -0.725383626490E+03   -0.16038E-02   -0.18232E-02   704   0.265E-01    0.188E-01
DAV:  12    -0.725383516370E+03    0.11012E-03   -0.37018E-04   392   0.784E-02
   1 F= -.72538352E+03 E0= -.72538352E+03  d E =-.293900E-36

  free  energy   TOTEN  =      -725.38351637 eV
  energy  without entropy=     -725.38351637  energy(sigma->0) =     -725.38351637
```

At this charge every ion could keep its nominal one. It started from the perfect crystal's positions, slightly shaken. In 21 steps F fell by 2.69 eV, E0 ended at −725.3835 eV, and the largest force ended at 0.046 eV/Å. Its electrons are even in number, and this run had no unpaired spins. The last 6 of those steps, a run of their own, and the second sampling of k took 10 min of wall time on 16 CPU cores.

Its atoms are O 1 to 8, F 9 to 64, Mg 65 to 84 and Zn 85 to 99. These are the relaxed atoms nearest to the defect, and any others that moved far.

| Atom | From the defect (Å) | Offset x, y, z (Å) | Moved (Å) |
|---|---|---|---|
| O8 | 1.94 | −0.30 1.55 −1.13 | 0.04 |
| O6 | 1.95 | −0.30 −1.56 −1.12 | 0.04 |
| F52 | 2.05 | −1.39 −0.01 1.50 | 0.08 |
| O7 | 2.22 | 1.70 0.00 1.42 | 0.27 |
| Zn98 | 2.94 | 1.20 1.49 −2.23 | 0.13 |
| Zn94 | 2.95 | 1.21 −1.50 −2.23 | 0.11 |
| Zn88 | 2.97 | 0.00 2.97 0.04 | 0.13 |
| Zn96 | 2.98 | 0.01 −2.98 0.05 | 0.12 |
| Zn90 | 3.01 | 1.16 1.52 2.32 | 0.11 |
| Zn86 | 3.03 | 1.18 −1.52 2.34 | 0.08 |
| Zn97 | 3.19 | −1.99 1.52 −1.97 | 0.08 |
| Zn93 | 3.19 | −1.98 −1.54 −1.97 | 0.08 |
| F57 | 3.23 | −3.05 −0.01 −1.07 | 0.16 |
| Zn99 | 3.25 | 3.23 0.01 0.35 | 0.05 |

VASP's levels round the last filled one were these, in eV.

```
 k-point     1 :       0.2720    0.2700    0.4170
  band No.  band energies     occupation
    326       0.3934      2.00000
    327       0.4827      2.00000
    328       0.5422      2.00000
    329       0.7894      2.00000
    330       1.0291      2.00000
    331       1.1701      2.00000
    332       4.3630      0.00000
    333       5.7231      0.00000
    334       6.3941      0.00000
    335       6.4093      0.00000
    336       6.4587      0.00000
    337       6.6782      0.00000
```

The mean potential at the atoms differs from the perfect cell's so that +0.115 eV is added to each, and the perfect cell's highest filled level, −0.081 eV, is taken away. The shares are from VASP's projections on the atoms.

| Band | Level (eV) | Filling | Atoms spanned | Largest shares |
|---|---|---|---|---|
| 326 | 0.59 | 1.00 | 14.5 | O6 13%, O8 13%, O7 8% |
| 327 | 0.68 | 1.00 | 17.6 | O7 10%, O6 9%, O8 9% |
| 328 | 0.74 | 1.00 | 14.9 | O6 13%, O8 12%, O7 12% |
| 329 | 0.99 | 1.00 | 2.9 | O7 58%, Zn86 7%, Zn90 7% |
| 330 | 1.23 | 1.00 | 9.6 | O8 20%, O6 19%, O7 9% |
| 331 | 1.37 | 1.00 | 5.7 | O6 29%, O8 28%, Zn96 5% |
| 332 | 4.56 | 0.00 | 33 | Zn92 5%, Zn86 4%, Zn90 4% |

VASP's potentials at the atoms were these, in eV.

```
       1 -76.7130       2 -76.6374       3 -76.8519       4 -76.6411       5 -76.6996
       6 -75.5860       7 -75.6276       8 -75.5909       9 -82.0256      10 -81.9863
      11 -82.1473      12 -83.0790      13 -83.1354      14 -82.8220      15 -82.1296
      16 -82.7455      17 -83.1323      18 -81.9899      19 -81.8982      20 -82.5658
      21 -83.0054      22 -83.0216      23 -81.9917      24 -82.0407      25 -82.1691
      26 -83.0770      27 -83.1300      28 -82.8507      29 -82.0758      30 -82.7748
      31 -83.1333      32 -82.0040      33 -82.0828      34 -82.5619      35 -83.0023
      36 -83.0243      37 -82.0508      38 -81.9534      39 -82.1320      40 -83.0641
      41 -83.1366      42 -82.8238      43 -82.1194      44 -82.7457      45 -83.1410
      46 -81.8996      47 -81.9010      48 -82.5520      49 -83.0050      50 -83.0444
      51 -82.0572      52 -80.9112      53 -82.1638      54 -83.0657      55 -83.1260
      56 -82.8174      57 -82.1434      58 -82.7645      59 -83.1398      60 -81.9074
      61 -82.0740      62 -82.5545      63 -83.0018      64 -83.0431      65 -42.2091
      66 -42.3670      67 -41.7096      68 -42.4337      69 -41.7804      70 -42.2091
      71 -42.3532      72 -41.6963      73 -42.4338      74 -41.7809      75 -42.1952
      76 -42.3675      77 -41.7067      78 -42.4308      79 -41.7474      80 -42.1972
      81 -42.3698      82 -41.6601      83 -42.4325      84 -41.7472      85 -41.1413
      86 -40.9881      87 -41.3600      88 -40.9647      89 -41.1431      90 -41.0014
      91 -41.4253      92 -41.2691      93 -41.1015      94 -40.9971      95 -41.3563
      96 -40.9554      97 -41.0998      98 -41.0024      99 -41.1188
```

The point-charge model gives +0.852 eV for the images. Beyond 3.87 Å the 75 far atoms' potentials differ from the model's by +0.057 V, with a scatter of 0.124 V. So E_corr = 0.852 − (−2)(0.057) = +0.967 eV.

E_defect − E_perfect = −725.3835 − (−741.3311) = 15.948 eV.

With the second sampling of k the same atoms gave this.

```
   1 F= -.72536675E+03 E0= -.72536675E+03  d E =-.351887E-15
```

There the difference is −725.3668 − (−741.3143) = 15.948 eV. The error bar is √(0.000² + 0.248² + 0.002²), which is rounded to 0.25 eV.

Against the pure elements, with E_F = 0, E_f = 15.948 + (0.967) + (−8.562) + (−2)(−0.648) = 9.65 ± 0.25 eV. It becomes 9.65 + (−3.37) = 6.27 eV when F-rich and 9.65 + (0.03) = 9.67 eV when F-poor.

##### Its transition levels

Its lowest states cross where E_F = (7.47 − (6.26))/1 = 1.21 eV, from 0 to −1 and E_F = (9.65 − (7.47))/1 = 2.18 eV, from −1 to −2.

#### The Zn interstitial, from void 1

##### Charge +2

VASP printed this energy after each step of the relaxation, in eV, and then these last iterations.

```
   1 F= -.75343913E+03 E0= -.75343913E+03  d E =-.235379E-19
   1 F= -.75388407E+03 E0= -.75388407E+03  d E =-.753884E+03
   2 F= -.75393733E+03 E0= -.75393733E+03  d E =-.753937E+03
   3 F= -.75395113E+03 E0= -.75395113E+03  d E =-.753951E+03
   4 F= -.75395528E+03 E0= -.75395528E+03  d E =-.753955E+03
   5 F= -.75395798E+03 E0= -.75395798E+03  d E =-.753958E+03
   6 F= -.75395866E+03 E0= -.75395866E+03  d E =-.753959E+03
   1 F= -.75395959E+03 E0= -.75395959E+03  d E =-.103700E-34
   1 F= -.75391281E+03 E0= -.75391281E+03  d E =-.195482E-11
   1 F= -.75395961E+03 E0= -.75395961E+03  d E =-.208927E-35

       N       E                     dE             d eps       ncg     rms          rms(c)
...
DAV:  12    -0.753962241570E+03    0.93855E-03   -0.15510E-02   808   0.328E-01    0.417E-01
DAV:  13    -0.753961191158E+03    0.10504E-02   -0.45135E-03  1016   0.273E-01    0.293E-01
DAV:  14    -0.753960399605E+03    0.79155E-03   -0.13913E-03   688   0.792E-01    0.249E-01
DAV:  15    -0.753959926332E+03    0.47327E-03   -0.54222E-03  1000   0.447E-01    0.237E-01
DAV:  16    -0.753959664938E+03    0.26139E-03   -0.19787E-03   736   0.159E-01    0.216E-01
DAV:  17    -0.753959612824E+03    0.52114E-04   -0.58242E-04   448   0.606E-02
   1 F= -.75395961E+03 E0= -.75395961E+03  d E =-.208927E-35

  free  energy   TOTEN  =      -753.95961282 eV
  energy  without entropy=     -753.95961282  energy(sigma->0) =     -753.95961282
```

At this charge every ion could keep its nominal one. It started from PET-MAD's structure, slightly shaken. In 10 steps F fell by 0.52 eV, E0 ended at −753.9596 eV, and the largest force ended at 0.043 eV/Å. Its electrons are even in number, and this run had no unpaired spins. The relaxation and the second sampling of k took 20 min of wall time on 16 CPU cores.

Its atoms are O 1 to 8, F 9 to 64, Mg 65 to 84 and Zn 85 to 101. These are the relaxed atoms nearest to the defect, and any others that moved far.

| Atom | From the defect (Å) | Offset x, y, z (Å) | Moved (Å) |
|---|---|---|---|
| Zn101 (the defect's) | 0.00 | 0.00 0.00 0.00 |  |
| F61 | 1.94 | 1.25 0.01 1.48 | 0.02 |
| F18 | 1.97 | 0.42 −1.45 −1.28 | 0.09 |
| F32 | 1.98 | 0.42 1.45 −1.28 | 0.10 |
| F37 | 2.07 | −1.09 −1.36 1.12 | 0.21 |
| F51 | 2.07 | −1.09 1.37 1.12 | 0.23 |
| O3 | 2.51 | −2.13 0.00 −1.33 | 0.18 |
| Zn91 | 2.78 | −0.66 0.00 −2.70 | 0.48 |
| Zn99 | 2.94 | −0.56 0.02 2.89 | 0.46 |
| Zn94 | 3.09 | −2.66 −1.56 −0.27 | 0.11 |
| Zn98 | 3.10 | −2.66 1.56 −0.27 | 0.11 |
| F28 | 3.15 | 2.87 0.01 −1.30 | 0.09 |
| F33 | 3.49 | 1.22 0.01 −3.26 | 0.08 |
| Mg69 | 3.57 | 2.21 −1.53 −2.36 | 0.09 |

VASP's levels round the last filled one were these, in eV.

```
 k-point     1 :       0.2720    0.2700    0.4170
  band No.  band energies     occupation
    336      -0.8857      2.00000
    337      -0.7714      2.00000
    338      -0.6334      2.00000
    339      -0.6315      2.00000
    340      -0.5601      2.00000
    341      -0.3705      2.00000
    342       3.0068      0.00000
    343       4.8576      0.00000
    344       5.0398      0.00000
    345       5.2910      0.00000
    346       5.4083      0.00000
    347       6.0866      0.00000
```

The mean potential at the atoms differs from the perfect cell's so that −0.106 eV is added to each, and the perfect cell's highest filled level, −0.081 eV, is taken away. The shares are from VASP's projections on the atoms.

| Band | Level (eV) | Filling | Atoms spanned | Largest shares |
|---|---|---|---|---|
| 341 | −0.39 | 1.00 | 16.9 | O2 9%, O8 9%, O4 9% |
| 342 | 2.98 | 0.00 | 33.5 | Zn98 5%, Zn94 5%, O3 4% |

VASP's potentials at the atoms were these, in eV.

```
       1 -77.8427       2 -77.5450       3 -78.0156       4 -77.5447       5 -77.8323
       6 -77.5824       7 -77.8873       8 -77.5728       9 -83.2593      10 -82.6373
      11 -81.8877      12 -81.3710      13 -81.5158      14 -82.2426      15 -82.3580
      16 -81.4257      17 -81.6964      18 -83.4527      19 -82.3647      20 -81.5591
      21 -81.3861      22 -82.0131      23 -83.2519      24 -82.6923      25 -81.8992
      26 -81.3633      27 -81.5229      28 -82.3749      29 -82.3553      30 -81.4124
      31 -81.6956      32 -83.4329      33 -82.4829      34 -81.5596      35 -81.3761
      36 -82.0121      37 -83.4508      38 -82.6490      39 -81.8733      40 -81.3732
      41 -81.5176      42 -82.2304      43 -82.3431      44 -81.4256      45 -81.6916
      46 -82.8844      47 -82.3840      48 -81.5525      49 -81.3763      50 -81.9865
      51 -83.4563      52 -82.5203      53 -81.8773      54 -81.3801      55 -81.4762
      56 -82.2715      57 -82.3522      58 -81.4498      59 -81.6947      60 -82.8989
      61 -83.4720      62 -81.5508      63 -81.3884      64 -81.9852      65 -40.5760
      66 -40.9893      67 -40.8550      68 -40.6248      69 -41.6431      70 -40.5789
      71 -40.9981      72 -40.8476      73 -40.6232      74 -41.6488      75 -40.5754
      76 -40.9893      77 -40.8536      78 -40.6187      79 -41.6753      80 -40.5702
      81 -41.0422      82 -40.8602      83 -40.6175      84 -41.6726      85 -41.4309
      86 -42.2306      87 -42.3224      88 -41.9398      89 -41.4331      90 -42.2350
      91 -42.6092      92 -42.1391      93 -41.4787      94 -42.4523      95 -42.3173
      96 -41.9482      97 -41.4866      98 -42.4517      99 -42.6490     100 -41.9517
     101 -42.9402
```

The point-charge model gives +0.852 eV for the images. Beyond 3.87 Å the 80 far atoms' potentials differ from the model's by −0.014 V, with a scatter of 0.236 V. So E_corr = 0.852 − (+2)(−0.014) = +0.880 eV.

E_defect − E_perfect = −753.9596 − (−741.3311) = −12.628 eV.

With the second sampling of k the same atoms gave this.

```
   1 F= -.75394369E+03 E0= -.75394369E+03  d E =-.194000E-39
```

There the difference is −753.9437 − (−741.3143) = −12.629 eV. The error bar is √(0.001² + 0.472² + 0.001²), which is rounded to 0.47 eV.

Against the pure elements, with E_F = 0, E_f = −12.628 + (0.880) − (−8.562) + (+2)(−0.648) = −4.48 ± 0.47 eV. It becomes −4.48 − (−3.37) = −1.11 eV when F-rich and −4.48 − (0.03) = −4.51 eV when F-poor.

##### Charge +1

VASP printed this energy after each step of the relaxation, in eV, and then these last iterations.

```
   1 F= -.75031994E+03 E0= -.75031994E+03  d E =-.107084E-07  mag=     1.0000
   1 F= -.75077456E+03 E0= -.75077456E+03  d E =-.750775E+03  mag=     1.0000
   2 F= -.75087965E+03 E0= -.75087965E+03  d E =-.750880E+03  mag=     1.0000
   3 F= -.75089574E+03 E0= -.75089574E+03  d E =-.750896E+03  mag=     1.0000
   4 F= -.75089349E+03 E0= -.75089349E+03  d E =-.750893E+03  mag=     1.0000
   5 F= -.75090156E+03 E0= -.75090156E+03  d E =-.750902E+03  mag=     1.0000
   6 F= -.75090069E+03 E0= -.75090069E+03  d E =-.750901E+03  mag=     1.0000
   7 F= -.75090165E+03 E0= -.75090165E+03  d E =-.750902E+03  mag=     1.0000
   8 F= -.75038832E+03 E0= -.75038832E+03  d E =-.750388E+03  mag=     1.0000
   9 F= -.75088658E+03 E0= -.75088658E+03  d E =-.750887E+03  mag=     1.0000
  10 F= -.75089482E+03 E0= -.75089482E+03  d E =-.750895E+03  mag=     1.0000
  11 F= -.75051256E+03 E0= -.75051256E+03  d E =-.750513E+03  mag=     1.0000
  12 F= -.75089452E+03 E0= -.75089452E+03  d E =-.750895E+03  mag=     1.0000
   1 F= -.75089838E+03 E0= -.75089838E+03  d E =-.406212E-06  mag=     1.0000

       N       E                     dE             d eps       ncg     rms          rms(c)
DAV:   1    -0.750898381668E+03   -0.75090E+03   -0.13074E-04   784   0.445E-02    0.140E-02
DAV:   2    -0.750898381543E+03    0.12538E-06   -0.28240E-05   736   0.176E-02    0.993E-03
DAV:   3    -0.750898382076E+03   -0.53292E-06   -0.43716E-06   736   0.531E-03
   1 F= -.75089838E+03 E0= -.75089838E+03  d E =-.406212E-06  mag=     1.0000

  free  energy   TOTEN  =      -750.89838208 eV
  energy  without entropy=     -750.89838167  energy(sigma->0) =     -750.89838187
```

It started from PET-MAD's structure, with the bonds round one or two ions bent to hold the extra charge, slightly shaken. In 14 steps F fell by 0.58 eV, E0 ended at −750.8984 eV, and the largest force ended at 0.106 eV/Å. The cell's moment is 1.00 μB. The relaxation and the second sampling of k took 74 min of wall time on 16 CPU cores.

Its atoms are O 1 to 8, F 9 to 64, Mg 65 to 84 and Zn 85 to 101. These are the relaxed atoms nearest to the defect, and any others that moved far or hold much spin, with the moments that VASP found in their spheres.

| Atom | From the defect (Å) | Offset x, y, z (Å) | Moved (Å) | Moment (μB) |
|---|---|---|---|---|
| Zn101 (the defect's) | 0.00 | 0.00 0.00 0.00 |  | 0.02 |
| F61 | 1.98 | 1.35 0.00 1.45 | 0.07 | 0.00 |
| F32 | 2.00 | 0.55 1.48 −1.23 | 0.11 | 0.01 |
| F18 | 2.00 | 0.55 −1.48 −1.22 | 0.11 | 0.01 |
| F37 | 2.07 | −1.00 −1.38 1.19 | 0.21 | 0.01 |
| F51 | 2.08 | −1.00 1.37 1.19 | 0.22 | 0.01 |
| O3 | 2.34 | −1.97 −0.01 −1.25 | 0.27 | 0.03 |
| Zn91 | 2.78 | −0.60 0.00 −2.71 | 0.53 | 0.03 |
| Zn99 | 2.96 | −0.51 0.01 2.92 | 0.45 | 0.02 |
| Zn98 | 3.03 | −2.59 1.56 −0.21 | 0.09 | 0.03 |
| Zn94 | 3.04 | −2.59 −1.57 −0.21 | 0.10 | 0.03 |
| F28 | 3.27 | 3.00 −0.01 −1.30 | 0.03 | 0.00 |
| F33 | 3.49 | 1.31 0.00 −3.23 | 0.07 | 0.00 |
| Mg74 | 3.59 | 2.27 1.54 −2.32 | 0.10 | 0.00 |

VASP's levels round the last filled one were these, in eV.

```
 spin component 1
 k-point     1 :       0.2720    0.2700    0.4170
  band No.  band energies     occupation
    337      -0.5206      1.00000
    338      -0.4231      1.00000
    339      -0.3793      1.00000
    340      -0.2891      1.00000
    341      -0.0870      1.00000
    342       3.0712      1.00000
    343       4.9640      0.00000
    344       5.1249      0.00000
    345       5.3181      0.00000
    346       5.5301      0.00000
    347       6.2184      0.00000
    348       6.4604      0.00000
 spin component 2
 k-point     1 :       0.2720    0.2700    0.4170
  band No.  band energies     occupation
    336      -0.6303      1.00000
    337      -0.4918      1.00000
    338      -0.3942      1.00000
    339      -0.3436      1.00000
    340      -0.2457      1.00000
    341      -0.0381      1.00000
    342       3.1991      0.00000
    343       5.0679      0.00000
    344       5.2085      0.00000
    345       5.4398      0.00000
    346       5.6287      0.00000
    347       6.3003      0.00000
```

The mean potential at the atoms differs from the perfect cell's so that −0.103 eV is added to each, and the perfect cell's highest filled level, −0.081 eV, is taken away. The shares are from VASP's projections on the atoms.

| Spin | Band | Level (eV) | Filling | Atoms spanned | Largest shares |
|---|---|---|---|---|---|
| up | 342 | 3.05 | 1.00 | 32.5 | Zn92 5%, Zn91 5%, Zn98 5% |
| up | 343 | 4.94 | 0.00 | 25.1 | Zn101 9%, Zn91 9%, O3 6% |
| down | 341 | −0.06 | 1.00 | 16.7 | O8 9%, O6 9%, O2 8% |
| down | 342 | 3.18 | 0.00 | 33.1 | Zn91 5%, Zn92 5%, Zn98 5% |

The orbital that holds the electron, or part of it, spans 32.5 atoms and lies near the conduction band's edge, so the electron has gone to the band. From this start the defect doesn't localise that carrier, so this isn't counted as a charge state of its own. The carrier is taken as free, which leaves out any weaker binding.

##### Charge 0

VASP printed this energy after each step of the relaxation, in eV, and then these last iterations.

```
   1 F= -.74685058E+03 E0= -.74685058E+03  d E =-.202920E-13
   1 F= -.74770986E+03 E0= -.74770986E+03  d E =-.747710E+03
   2 F= -.74762623E+03 E0= -.74762623E+03  d E =-.747626E+03
   3 F= -.74765399E+03 E0= -.74765399E+03  d E =-.747654E+03
   4 F= -.74767380E+03 E0= -.74767380E+03  d E =-.747674E+03
   5 F= -.74768545E+03 E0= -.74768545E+03  d E =-.747685E+03
   6 F= -.74768130E+03 E0= -.74768130E+03  d E =-.747681E+03
   7 F= -.74769275E+03 E0= -.74769275E+03  d E =-.747693E+03
   8 F= -.74771829E+03 E0= -.74771829E+03  d E =-.747718E+03
   9 F= -.74775411E+03 E0= -.74775411E+03  d E =-.747754E+03
  10 F= -.74779012E+03 E0= -.74779012E+03  d E =-.747790E+03
  11 F= -.74779111E+03 E0= -.74779111E+03  d E =-.747791E+03
  12 F= -.74786724E+03 E0= -.74786724E+03  d E =-.747867E+03
  13 F= -.74789150E+03 E0= -.74789150E+03  d E =-.747891E+03
  14 F= -.74790329E+03 E0= -.74790329E+03  d E =-.747903E+03
  15 F= -.74790445E+03 E0= -.74790445E+03  d E =-.747904E+03
  16 F= -.74791637E+03 E0= -.74791637E+03  d E =-.747916E+03
  17 F= -.74791787E+03 E0= -.74791787E+03  d E =-.747918E+03
  18 F= -.74791885E+03 E0= -.74791885E+03  d E =-.747919E+03
   1 F= -.74791935E+03 E0= -.74791935E+03  d E =-.253830E-36

       N       E                     dE             d eps       ncg     rms          rms(c)
...
DAV:   5    -0.747926472681E+03   -0.17689E-01   -0.19692E-01   944   0.124E+00    0.631E-01
DAV:   6    -0.747923773448E+03    0.26992E-02   -0.17577E-02   776   0.435E-01    0.467E-01
DAV:   7    -0.747920308992E+03    0.34645E-02   -0.15575E-02  1040   0.687E-01    0.159E-01
DAV:   8    -0.747919760880E+03    0.54811E-03   -0.26685E-03   960   0.373E-01    0.872E-02
DAV:   9    -0.747919384914E+03    0.37597E-03   -0.13088E-03   552   0.632E-01    0.905E-02
DAV:  10    -0.747919353337E+03    0.31577E-04   -0.18388E-03   704   0.594E-01
   1 F= -.74791935E+03 E0= -.74791935E+03  d E =-.253830E-36

  free  energy   TOTEN  =      -747.91935334 eV
  energy  without entropy=     -747.91935334  energy(sigma->0) =     -747.91935334
```

It has 2 electrons more than the nominal charges would give. It started from PET-MAD's structure, slightly shaken. In 20 steps F fell by 1.07 eV, E0 ended at −747.9194 eV, and the largest force ended at 0.042 eV/Å. Its electrons are even in number, and this run had no unpaired spins. The relaxation and the second sampling of k took 31 min of wall time on 16 CPU cores.

Its atoms are O 1 to 8, F 9 to 64, Mg 65 to 84 and Zn 85 to 101. These are the relaxed atoms nearest to the defect, and any others that moved far.

| Atom | From the defect (Å) | Offset x, y, z (Å) | Moved (Å) |
|---|---|---|---|
| Zn101 (the defect's) | 0.00 | 0.00 0.00 0.00 |  |
| O3 | 1.95 | −1.75 −0.01 −0.85 | 0.74 |
| F61 | 1.96 | 1.28 0.00 1.49 | 0.12 |
| F18 | 2.01 | 0.55 −1.69 −0.96 | 0.34 |
| F32 | 2.02 | 0.55 1.69 −0.96 | 0.34 |
| F51 | 2.26 | −1.08 1.40 1.40 | 0.25 |
| F37 | 2.27 | −1.09 −1.41 1.40 | 0.24 |
| Zn99 | 3.01 | −0.69 −0.01 2.93 | 0.41 |
| Zn98 | 3.04 | −2.61 1.54 −0.06 | 0.08 |
| Zn94 | 3.04 | −2.61 −1.56 −0.06 | 0.08 |
| Zn91 | 3.05 | −1.21 0.00 −2.80 | 0.89 |
| F33 | 3.08 | 0.93 0.00 −2.93 | 0.31 |
| F28 | 3.14 | 2.88 0.00 −1.26 | 0.04 |
| Mg69 | 3.41 | 2.05 −1.54 −2.24 | 0.04 |
| F9 | 4.16 | −1.08 −1.97 −3.50 | 0.47 |
| F23 | 4.17 | −1.07 1.97 −3.51 | 0.47 |

These pairs are much closer than any of their kind in the perfect crystal: Zn–Zn at 2.56 Å.

VASP's levels round the last filled one were these, in eV.

```
 k-point     1 :       0.2720    0.2700    0.4170
  band No.  band energies     occupation
    337      -0.2965      2.00000
    338      -0.1578      2.00000
    339      -0.1517      2.00000
    340      -0.0123      2.00000
    341       0.1954      2.00000
    342       2.4838      2.00000
    343       4.4070      0.00000
    344       5.0912      0.00000
    345       5.4557      0.00000
    346       5.9228      0.00000
    347       6.3496      0.00000
    348       6.4587      0.00000
```

The mean potential at the atoms differs from the perfect cell's so that −0.105 eV is added to each, and the perfect cell's highest filled level, −0.081 eV, is taken away. The shares are from VASP's projections on the atoms.

| Band | Level (eV) | Filling | Atoms spanned | Largest shares |
|---|---|---|---|---|
| 341 | 0.17 | 1.00 | 16.5 | O6 10%, O8 9%, Zn100 8% |
| 342 | 2.46 | 1.00 | 13.1 | Zn91 17%, Zn92 14%, O3 8% |
| 343 | 4.38 | 0.00 | 28.1 | Zn91 8%, O3 6%, Zn92 5% |

E_defect − E_perfect = −747.9194 − (−741.3311) = −6.588 eV.

With the second sampling of k the same atoms gave this.

```
   1 F= -.74788435E+03 E0= -.74788435E+03  d E =-.120492E-20
```

There the difference is −747.8844 − (−741.3143) = −6.570 eV. The error bar is √(0.018² + 0.002²), which is rounded to 0.02 eV.

Against the pure elements, with E_F = 0, E_f = −6.588 − (−8.562) = 1.97 ± 0.02 eV. It becomes 1.97 − (−3.37) = 5.35 eV when F-rich and 1.97 − (0.03) = 1.95 eV when F-poor.

##### Its transition levels

Its lowest states cross where E_F = (1.97 − (−4.48))/2 = 3.23 eV, from +2 to 0.

#### The Zn-on-Mg antisite, on site Mg5

##### Charge 0

VASP printed this energy after each step of the relaxation, in eV, and then these last iterations.

```
   1 F= -.74197761E+03 E0= -.74197761E+03  d E =-.124671E-36
   1 F= -.74204019E+03 E0= -.74204019E+03  d E =-.742040E+03
   2 F= -.74204891E+03 E0= -.74204891E+03  d E =-.742049E+03
   3 F= -.74205178E+03 E0= -.74205178E+03  d E =-.742052E+03
   4 F= -.74205429E+03 E0= -.74205429E+03  d E =-.742054E+03
   5 F= -.74205461E+03 E0= -.74205461E+03  d E =-.742055E+03
   1 F= -.74205478E+03 E0= -.74205478E+03  d E =-.352464E-35

       N       E                     dE             d eps       ncg     rms          rms(c)
...
DAV:   9    -0.742054733210E+03    0.13203E-02   -0.16090E-03   688   0.551E-01    0.527E-02
DAV:  10    -0.742054857954E+03   -0.12474E-03   -0.85413E-03  1080   0.929E-01    0.154E-01
DAV:  11    -0.742055737932E+03   -0.87998E-03   -0.11749E-02   712   0.207E-01    0.238E-01
DAV:  12    -0.742055204812E+03    0.53312E-03   -0.66626E-04   488   0.975E-02    0.178E-01
DAV:  13    -0.742054918767E+03    0.28605E-03   -0.81899E-04   528   0.927E-02    0.115E-01
DAV:  14    -0.742054781718E+03    0.13705E-03   -0.60530E-04   480   0.768E-02
   1 F= -.74205478E+03 E0= -.74205478E+03  d E =-.352464E-35

  free  energy   TOTEN  =      -742.05478172 eV
  energy  without entropy=     -742.05478172  energy(sigma->0) =     -742.05478172
```

At this charge every ion could keep its nominal one. It started from PET-MAD's structure, slightly shaken. In 7 steps F fell by 0.08 eV, E0 ended at −742.0548 eV, and the largest force ended at 0.023 eV/Å. Its electrons are even in number, and this run had no unpaired spins. The relaxation and the second sampling of k took 13 min of wall time on 16 CPU cores.

Its atoms are O 1 to 8, F 9 to 64, Mg 65 to 83 and Zn 84 to 100. These are the relaxed atoms nearest to the defect, and any others that moved far.

| Atom | From the defect (Å) | Offset x, y, z (Å) | Moved (Å) |
|---|---|---|---|
| Zn96 (the defect's) | 0.00 | 0.00 0.00 0.00 | 0.04 |
| F64 | 1.99 | 1.40 −0.01 −1.42 | 0.02 |
| F14 | 2.04 | 0.82 1.59 0.97 | 0.06 |
| F56 | 2.05 | 0.82 −1.60 0.97 | 0.06 |
| F19 | 2.05 | −0.91 1.58 −0.95 | 0.04 |
| F61 | 2.05 | −0.90 −1.58 −0.95 | 0.03 |
| F60 | 2.05 | −1.79 0.01 1.01 | 0.06 |
| Mg69 | 3.10 | −0.01 3.10 −0.03 | 0.02 |
| Zn99 | 3.10 | −2.69 −1.55 0.03 | 0.01 |
| Mg79 | 3.11 | −0.01 −3.11 −0.03 | 0.01 |
| Zn86 | 3.11 | −2.69 1.56 0.02 | 0.02 |
| F31 | 3.39 | 3.09 −0.01 1.38 | 0.01 |
| F51 | 3.53 | −3.31 0.00 −1.22 | 0.01 |
| F36 | 3.53 | 1.37 −0.01 3.25 | 0.01 |

VASP's levels round the last filled one were these, in eV.

```
 k-point     1 :       0.2720    0.2700    0.4170
  band No.  band energies     occupation
    336      -0.6220      2.00000
    337      -0.5571      2.00000
    338      -0.4697      2.00000
    339      -0.3837      2.00000
    340      -0.3548      2.00000
    341      -0.0909      2.00000
    342       3.5359      0.00000
    343       5.5306      0.00000
    344       5.7085      0.00000
    345       5.7633      0.00000
    346       5.8474      0.00000
    347       6.3650      0.00000
```

The mean potential at the atoms differs from the perfect cell's so that +0.023 eV is added to each, and the perfect cell's highest filled level, −0.081 eV, is taken away. The shares are from VASP's projections on the atoms.

| Band | Level (eV) | Filling | Atoms spanned | Largest shares |
|---|---|---|---|---|
| 341 | 0.01 | 1.00 | 18 | O2 7%, O4 7%, O6 7% |
| 342 | 3.64 | 0.00 | 33.2 | Zn85 4%, Zn89 4%, Zn98 4% |

E_defect − E_perfect = −742.0548 − (−741.3311) = −0.724 eV.

With the second sampling of k the same atoms gave this.

```
   1 F= -.74203869E+03 E0= -.74203869E+03  d E =-.774656E-32
```

There the difference is −742.0387 − (−741.3143) = −0.724 eV. The error bar is √(0.001² + 0.001²), which is rounded to 0.01 eV.

Against the pure elements, with E_F = 0, E_f = −0.724 + (−4.028) − (−8.562) = 3.81 ± 0.01 eV. It becomes 3.81 + (−7.25) − (−3.37) = −0.06 eV when F-rich and 3.81 + (−3.85) − (0.03) = −0.06 eV when F-poor.

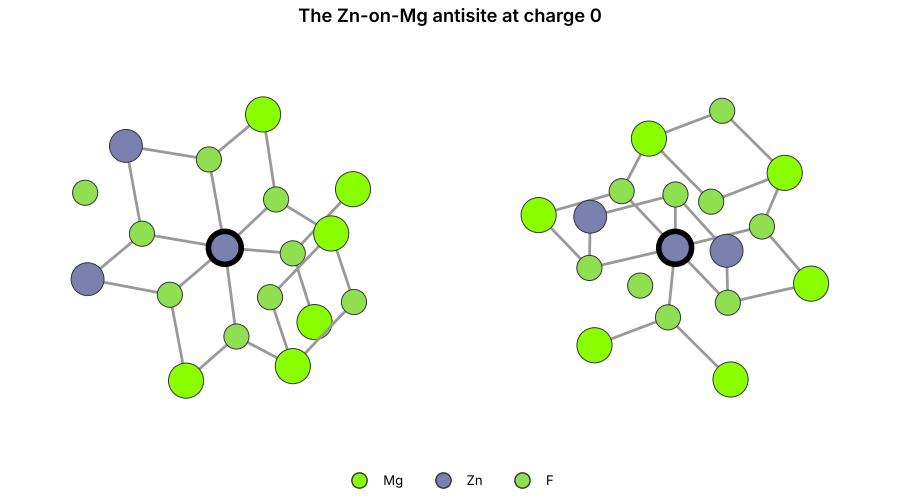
The relaxed atoms within 3.7 Å of the Zn-on-Mg antisite at charge 0, in two views. The defect's own atom has a thick black ring. No atom here has moved over 0.1 Å.

##### Charge −1

VASP printed this energy after each step of the relaxation, in eV, and then these last iterations.

```
   1 F= -.73771290E+03 E0= -.73771288E+03  d E =-.269039E-04  mag=     0.9984
   1 F= -.73840313E+03 E0= -.73840313E+03  d E =-.738403E+03  mag=     1.0000
   2 F= -.73844524E+03 E0= -.73844524E+03  d E =-.738445E+03  mag=     1.0000
   3 F= -.73845183E+03 E0= -.73845183E+03  d E =-.738452E+03  mag=     1.0000
   4 F= -.73841541E+03 E0= -.73841541E+03  d E =-.738415E+03  mag=     1.0000
   5 F= -.73845509E+03 E0= -.73845509E+03  d E =-.738455E+03  mag=     1.0000
   6 F= -.73845814E+03 E0= -.73845813E+03  d E =-.738458E+03  mag=     1.0000
   7 F= -.73846092E+03 E0= -.73846092E+03  d E =-.738461E+03  mag=     1.0000
   8 F= -.73794297E+03 E0= -.73794297E+03  d E =-.737943E+03  mag=     1.0000
   9 F= -.73845548E+03 E0= -.73845547E+03  d E =-.738455E+03  mag=     1.0000
  10 F= -.73845851E+03 E0= -.73845851E+03  d E =-.738459E+03  mag=     1.0000
  11 F= -.73806369E+03 E0= -.73806369E+03  d E =-.738064E+03  mag=     1.0000
  12 F= -.73845212E+03 E0= -.73845212E+03  d E =-.738452E+03  mag=     1.0000
   1 F= -.73845791E+03 E0= -.73845791E+03  d E =-.594102E-06  mag=     1.0000

       N       E                     dE             d eps       ncg     rms          rms(c)
DAV:   1    -0.738457910893E+03   -0.73846E+03   -0.68855E-05   784   0.193E-02    0.928E-03
DAV:   2    -0.738457913872E+03   -0.29787E-05   -0.72071E-06   736   0.763E-03    0.850E-03
DAV:   3    -0.738457913705E+03    0.16663E-06   -0.14263E-06   736   0.299E-03
   1 F= -.73845791E+03 E0= -.73845791E+03  d E =-.594102E-06  mag=     1.0000

  free  energy   TOTEN  =      -738.45791371 eV
  energy  without entropy=     -738.45791311  energy(sigma->0) =     -738.45791341
```

It started from the perfect crystal's positions, with the bonds round one or two ions bent to hold the extra charge, slightly shaken. In 14 steps F fell by 0.75 eV, E0 ended at −738.4579 eV, and the largest force ended at 0.061 eV/Å. The cell's moment is 1.00 μB. The relaxation and the second sampling of k took 35 min of wall time on 16 CPU cores.

Its atoms are O 1 to 8, F 9 to 64, Mg 65 to 83 and Zn 84 to 100. These are the relaxed atoms nearest to the defect, and any others that moved far or hold much spin, with the moments that VASP found in their spheres.

| Atom | From the defect (Å) | Offset x, y, z (Å) | Moved (Å) | Moment (μB) |
|---|---|---|---|---|
| Zn96 (the defect's) | 0.00 | 0.00 0.00 0.00 | 0.03 | 0.00 |
| F64 | 2.00 | 1.44 0.01 −1.39 | 0.06 | 0.00 |
| F60 | 2.01 | −1.70 0.00 1.07 | 0.04 | 0.00 |
| F61 | 2.02 | −0.87 −1.58 −0.92 | 0.07 | 0.00 |
| F19 | 2.03 | −0.87 1.58 −0.92 | 0.05 | 0.00 |
| F56 | 2.06 | 0.87 −1.60 0.98 | 0.08 | 0.00 |
| F14 | 2.07 | 0.87 1.60 0.97 | 0.06 | 0.00 |
| Zn99 | 3.10 | −2.68 −1.55 0.10 | 0.03 | 0.01 |
| Mg79 | 3.10 | 0.00 −3.10 −0.02 | 0.05 | 0.00 |
| Zn86 | 3.10 | −2.68 1.56 0.10 | 0.02 | 0.01 |
| Mg69 | 3.11 | 0.00 3.11 −0.02 | 0.04 | 0.00 |
| F51 | 3.41 | −3.21 0.01 −1.15 | 0.09 | 0.01 |
| F31 | 3.43 | 3.12 0.01 1.42 | 0.03 | 0.00 |
| F36 | 3.56 | 1.40 0.01 3.27 | 0.04 | 0.00 |

VASP's levels round the last filled one were these, in eV.

```
 spin component 1
 k-point     1 :       0.2720    0.2700    0.4170
  band No.  band energies     occupation
    337      -0.3141      1.00000
    338      -0.1499      1.00000
    339      -0.0536      1.00000
    340      -0.0383      1.00000
    341       0.2593      1.00000
    342       3.6589      1.00000
    343       5.6155      0.00000
    344       5.8211      0.00000
    345       5.8858      0.00000
    346       5.9223      0.00000
    347       6.3753      0.00000
    348       6.6410      0.00000
 spin component 2
 k-point     1 :       0.2720    0.2700    0.4170
  band No.  band energies     occupation
    336      -0.2951      1.00000
    337      -0.2735      1.00000
    338      -0.1228      1.00000
    339      -0.0080      1.00000
    340       0.0068      1.00000
    341       0.3109      1.00000
    342       3.7845      0.00000
    343       5.6450      0.00000
    344       5.9337      0.00000
    345       5.9891      0.00000
    346       6.0618      0.00000
    347       6.4090      0.00000
```

The mean potential at the atoms differs from the perfect cell's so that +0.023 eV is added to each, and the perfect cell's highest filled level, −0.081 eV, is taken away. The shares are from VASP's projections on the atoms.

| Spin | Band | Level (eV) | Filling | Atoms spanned | Largest shares |
|---|---|---|---|---|---|
| up | 341 | 0.36 | 1.00 | 18 | O4 7%, O6 7%, O2 7% |
| up | 342 | 3.76 | 1.00 | 33.2 | O2 4%, O4 4%, Zn87 4% |
| up | 343 | 5.72 | 0.00 | 38.4 | Zn96 9%, Zn86 5%, Zn99 5% |
| down | 340 | 0.11 | 1.00 | 15.1 | O2 10%, O4 10%, O6 10% |
| down | 341 | 0.41 | 1.00 | 17.8 | O2 7%, O4 7%, O6 7% |
| down | 342 | 3.89 | 0.00 | 33.2 | Zn87 4%, Zn85 4%, Zn91 4% |

The orbital that holds the electron, or part of it, spans 33.2 atoms and lies near the conduction band's edge, so the electron has gone to the band. From this start the defect doesn't localise that carrier, so this isn't counted as a charge state of its own. The carrier is taken as free, which leaves out any weaker binding.

##### Its transition levels

Only charge 0 counts as a state of its own, so no level is found.

#### The O vacancy, on site O2

##### Charge +2

VASP printed this energy after each step of the relaxation, in eV, and then these last iterations.

```
   1 F= -.73033127E+03 E0= -.73032515E+03  d E =-.122337E-01
   1 F= -.73264676E+03 E0= -.73264676E+03  d E =-.732647E+03
   2 F= -.73327322E+03 E0= -.73327322E+03  d E =-.733273E+03
   3 F= -.73352247E+03 E0= -.73352247E+03  d E =-.733522E+03
   4 F= -.73369272E+03 E0= -.73369272E+03  d E =-.733693E+03
   5 F= -.73377217E+03 E0= -.73377217E+03  d E =-.733772E+03
   6 F= -.73382528E+03 E0= -.73382528E+03  d E =-.733825E+03
   7 F= -.73386137E+03 E0= -.73386137E+03  d E =-.733861E+03
   8 F= -.73387933E+03 E0= -.73387933E+03  d E =-.733879E+03
   9 F= -.73388748E+03 E0= -.73388748E+03  d E =-.733887E+03
  10 F= -.73388854E+03 E0= -.73388854E+03  d E =-.733889E+03
  11 F= -.73389372E+03 E0= -.73389372E+03  d E =-.733894E+03
  12 F= -.73389544E+03 E0= -.73389544E+03  d E =-.733895E+03
  13 F= -.73389610E+03 E0= -.73389610E+03  d E =-.733896E+03
   1 F= -.73389706E+03 E0= -.73389706E+03  d E =-.563307E-11

       N       E                     dE             d eps       ncg     rms          rms(c)
...
DAV:   3    -0.733917209578E+03    0.52154E-01   -0.57013E-02   784   0.134E+00    0.827E-01
DAV:   4    -0.733893724882E+03    0.23485E-01   -0.10426E-01   968   0.188E+00    0.207E-01
DAV:   5    -0.733898921381E+03   -0.51965E-02   -0.61939E-02   712   0.619E-01    0.329E-01
DAV:   6    -0.733898073337E+03    0.84804E-03   -0.42822E-03   792   0.220E-01    0.223E-01
DAV:   7    -0.733897238365E+03    0.83497E-03   -0.17871E-03   744   0.313E-01    0.996E-02
DAV:   8    -0.733897058977E+03    0.17939E-03   -0.19197E-03   728   0.287E-01
   1 F= -.73389706E+03 E0= -.73389706E+03  d E =-.563307E-11

  free  energy   TOTEN  =      -733.89705898 eV
  energy  without entropy=     -733.89705898  energy(sigma->0) =     -733.89705898
```

At this charge every ion could keep its nominal one. It started from the perfect crystal's positions, slightly shaken. In 15 steps F fell by 3.57 eV, E0 ended at −733.8971 eV, and the largest force ended at 0.067 eV/Å. Its electrons are even in number, and this run had no unpaired spins. The relaxation and the second sampling of k took 26 min of wall time on 16 CPU cores.

Its atoms are O 1 to 7, F 8 to 63, Mg 64 to 83 and Zn 84 to 99. These are the relaxed atoms nearest to the defect, and any others that moved far.

| Atom | From the defect (Å) | Offset x, y, z (Å) | Moved (Å) |
|---|---|---|---|
| Zn87 | 2.28 | 0.41 1.82 1.31 | 0.39 |
| Zn99 | 2.30 | 0.42 −1.84 1.33 | 0.41 |
| Zn96 | 2.38 | −2.17 −0.01 −0.98 | 0.39 |
| F50 | 2.49 | 2.45 −0.01 0.42 | 0.52 |
| F37 | 2.52 | −0.98 1.39 −1.87 | 0.34 |
| F23 | 2.53 | −0.97 −1.40 −1.87 | 0.32 |
| Zn97 | 2.84 | 2.43 −0.02 −1.47 | 0.93 |
| F14 | 2.98 | −2.57 1.50 0.18 | 0.13 |
| F56 | 2.99 | −2.57 −1.52 0.18 | 0.12 |
| O2 | 3.08 | −0.02 3.08 0.04 | 0.07 |
| O6 | 3.09 | −0.02 −3.09 0.05 | 0.07 |
| F9 | 3.15 | −1.04 1.53 2.55 | 0.07 |
| F51 | 3.15 | −1.04 −1.53 2.55 | 0.07 |
| O5 | 3.39 | 1.83 1.56 −2.39 | 0.06 |

VASP's levels round the last filled one were these, in eV.

```
 k-point     1 :       0.2720    0.2700    0.4170
  band No.  band energies     occupation
    327      -1.2309      2.00000
    328      -1.2030      2.00000
    329      -1.1341      2.00000
    330      -1.0815      2.00000
    331      -1.0110      2.00000
    332      -0.9473      2.00000
    333       2.2010      0.00000
    334       3.5858      0.00000
    335       4.6354      0.00000
    336       4.7242      0.00000
    337       5.1359      0.00000
    338       5.3299      0.00000
```

The mean potential at the atoms differs from the perfect cell's so that +0.049 eV is added to each, and the perfect cell's highest filled level, −0.081 eV, is taken away. The shares are from VASP's projections on the atoms.

| Band | Level (eV) | Filling | Atoms spanned | Largest shares |
|---|---|---|---|---|
| 332 | −0.82 | 1.00 | 18 | O4 11%, O3 9%, O5 9% |
| 333 | 2.33 | 0.00 | 18.3 | Zn87 13%, Zn99 13%, O2 6% |

VASP's potentials at the atoms were these, in eV.

```
       1 -78.3135       2 -78.4063       3 -78.0189       4 -78.0650       5 -78.0055
       6 -78.3680       7 -78.2825       8 -83.3111       9 -83.2818      10 -82.4563
      11 -81.5334      12 -81.4846      13 -81.8393      14 -83.2203      15 -81.8312
      16 -81.5240      17 -82.2734      18 -81.8449      19 -82.1622      20 -81.6348
      21 -81.6645      22 -83.1379      23 -83.4161      24 -82.9400      25 -81.4963
      26 -81.5013      27 -81.8598      28 -82.9224      29 -81.8537      30 -81.5064
      31 -82.8273      32 -82.1336      33 -82.0482      34 -81.6272      35 -81.6663
      36 -83.2865      37 -83.4194      38 -82.4739      39 -81.5279      40 -81.4967
      41 -81.8534      42 -82.9241      43 -81.8511      44 -81.5306      45 -82.2712
      46 -82.1209      47 -82.1575      48 -81.6286      49 -81.6649      50 -83.4595
      51 -83.2663      52 -82.4994      53 -81.5844      54 -81.4773      55 -81.8372
      56 -83.2376      57 -81.8295      58 -81.5290      59 -82.5388      60 -81.8564
      61 -82.1038      62 -81.6328      63 -81.6649      64 -40.9099      65 -40.7594
      66 -41.4832      67 -40.6826      68 -41.2077      69 -40.8807      70 -40.7611
      71 -41.4319      72 -40.6886      73 -41.3539      74 -40.9091      75 -40.7578
      76 -41.4272      77 -40.6888      78 -41.2033      79 -40.9373      80 -40.7560
      81 -41.4846      82 -40.6857      83 -41.1092      84 -42.2337      85 -42.5699
      86 -41.9967      87 -43.5623      88 -42.0069      89 -42.4250      90 -42.0482
      91 -42.6036      92 -42.2277      93 -42.5788      94 -42.0340      95 -42.5920
      96 -42.6358      97 -42.6534      98 -41.9843      99 -43.5372
```

The point-charge model gives +0.852 eV for the images. Beyond 3.87 Å the 75 far atoms' potentials differ from the model's by +0.149 V, with a scatter of 0.189 V. So E_corr = 0.852 − (+2)(0.149) = +0.554 eV.

E_defect − E_perfect = −733.8971 − (−741.3311) = 7.434 eV.

With the second sampling of k the same atoms gave this.

```
   1 F= -.73388077E+03 E0= -.73388077E+03  d E =-.417753E-11
```

There the difference is −733.8808 − (−741.3143) = 7.433 eV. The error bar is √(0.001² + 0.379² + 0.001²), which is rounded to 0.38 eV.

Against the pure elements, with E_F = 0, E_f = 7.434 + (0.554) + (−5.676) + (+2)(−0.648) = 1.02 ± 0.38 eV. It becomes 1.02 + (0.03) = 1.04 eV when F-rich and 1.02 + (−3.37) = −2.36 eV when F-poor.

##### Charge +1, from the atoms of charge 0

VASP printed this energy after each step of the relaxation, in eV, and then these last iterations.

```
   1 F= -.73137438E+03 E0= -.73137438E+03  d E =-.317345E-25  mag=     1.0000
   1 F= -.73214898E+03 E0= -.73214898E+03  d E =-.732149E+03  mag=     1.0000
   2 F= -.73224321E+03 E0= -.73224321E+03  d E =-.732243E+03  mag=     1.0000
   3 F= -.73226195E+03 E0= -.73226195E+03  d E =-.732262E+03  mag=     1.0000
   4 F= -.73228840E+03 E0= -.73228840E+03  d E =-.732288E+03  mag=     1.0000
   5 F= -.73230213E+03 E0= -.73230213E+03  d E =-.732302E+03  mag=     1.0000
   6 F= -.73231080E+03 E0= -.73231080E+03  d E =-.732311E+03  mag=     1.0000
   7 F= -.73231658E+03 E0= -.73231658E+03  d E =-.732317E+03  mag=     1.0000
   8 F= -.73232598E+03 E0= -.73232598E+03  d E =-.732326E+03  mag=     1.0000
   9 F= -.73234905E+03 E0= -.73234905E+03  d E =-.732349E+03  mag=     1.0000
  10 F= -.73238939E+03 E0= -.73238939E+03  d E =-.732389E+03  mag=     1.0000
  11 F= -.73235885E+03 E0= -.73235885E+03  d E =-.732359E+03  mag=     1.0000
  12 F= -.73244074E+03 E0= -.73244074E+03  d E =-.732441E+03  mag=     1.0000
  13 F= -.73244303E+03 E0= -.73244303E+03  d E =-.732443E+03  mag=     1.0000
  14 F= -.73248420E+03 E0= -.73248420E+03  d E =-.732484E+03  mag=     1.0000
  15 F= -.73249322E+03 E0= -.73249322E+03  d E =-.732493E+03  mag=     1.0000
  16 F= -.73249928E+03 E0= -.73249928E+03  d E =-.732499E+03  mag=     1.0000
  17 F= -.73249511E+03 E0= -.73249511E+03  d E =-.732495E+03  mag=     1.0000
  18 F= -.73250405E+03 E0= -.73250405E+03  d E =-.732504E+03  mag=     1.0000
  19 F= -.73250570E+03 E0= -.73250570E+03  d E =-.732506E+03  mag=     1.0000
  20 F= -.73250498E+03 E0= -.73250498E+03  d E =-.732505E+03  mag=     1.0000
  21 F= -.73211643E+03 E0= -.73211643E+03  d E =-.732116E+03  mag=     1.0000
  22 F= -.73250157E+03 E0= -.73250157E+03  d E =-.732502E+03  mag=     1.0000
   1 F= -.73250325E+03 E0= -.73250325E+03  d E =-.418673E-23  mag=     1.0000
   1 F= -.73249884E+03 E0= -.73249884E+03  d E =-.757865E-20  mag=     1.0000
   1 F= -.73250661E+03 E0= -.73250661E+03  d E =-.230111E-21  mag=     1.0000

       N       E                     dE             d eps       ncg     rms          rms(c)
DAV:   1    -0.732506611815E+03   -0.73251E+03   -0.11246E-04   736   0.287E-02    0.780E-03
DAV:   2    -0.732506611629E+03    0.18577E-06   -0.11736E-05   736   0.965E-03    0.724E-03
DAV:   3    -0.732506611303E+03    0.32544E-06   -0.20346E-06   688   0.389E-03
   1 F= -.73250661E+03 E0= -.73250661E+03  d E =-.230111E-21  mag=     1.0000

  free  energy   TOTEN  =      -732.50661130 eV
  energy  without entropy=     -732.50661130  energy(sigma->0) =     -732.50661130
```

It has 1 electron more than the nominal charges would give. It started from an earlier relaxed structure of charge 0, whose atoms had ended in other places. In 26 steps F fell by 1.13 eV, E0 ended at −732.5066 eV, and the largest force ended at 0.056 eV/Å. The cell's moment is 1.00 μB. The relaxation and the second sampling of k took 69 min of wall time on 16 CPU cores.

Its atoms are O 1 to 7, F 8 to 63, Mg 64 to 83 and Zn 84 to 99. These are the relaxed atoms nearest to the defect, and any others that moved far or hold much spin, with the moments that VASP found in their spheres.

| Atom | From the defect (Å) | Offset x, y, z (Å) | Moved (Å) | Moment (μB) |
|---|---|---|---|---|
| Zn87 | 1.78 | 0.26 1.36 1.11 | 0.18 | 0.14 |
| Zn99 | 1.79 | 0.26 −1.38 1.12 | 0.17 | 0.13 |
| Zn96 | 2.19 | −1.97 −0.01 −0.95 | 0.20 | 0.02 |
| F37 | 2.60 | −0.97 1.42 −1.95 | 0.25 | 0.01 |
| F23 | 2.61 | −0.97 −1.43 −1.95 | 0.24 | 0.01 |
| F50 | 2.78 | 2.76 0.00 0.33 | 0.21 | 0.02 |
| Zn97 | 2.84 | 2.40 0.00 −1.52 | 0.92 | 0.00 |
| O2 | 2.98 | −0.01 2.98 0.08 | 0.15 | 0.04 |
| O6 | 2.98 | −0.01 −2.98 0.08 | 0.14 | 0.04 |
| F14 | 3.00 | −2.59 1.50 0.16 | 0.09 | 0.01 |
| F56 | 3.00 | −2.58 −1.51 0.16 | 0.09 | 0.01 |
| F9 | 3.21 | −1.05 1.56 2.60 | 0.08 | 0.02 |
| F51 | 3.22 | −1.05 −1.57 2.61 | 0.09 | 0.02 |
| O1 | 3.35 | 1.75 1.56 2.39 | 0.07 | 0.04 |

VASP's levels round the last filled one were these, in eV.

```
 spin component 1
 k-point     1 :       0.2720    0.2700    0.4170
  band No.  band energies     occupation
    328      -0.8351      1.00000
    329      -0.8071      1.00000
    330      -0.7683      1.00000
    331      -0.6773      1.00000
    332      -0.5726      1.00000
    333       0.6430      1.00000
    334       3.5866      0.00000
    335       4.7325      0.00000
    336       4.8546      0.00000
    337       5.4525      0.00000
    338       5.8685      0.00000
    339       6.1491      0.00000
 spin component 2
 k-point     1 :       0.2720    0.2700    0.4170
  band No.  band energies     occupation
    327      -0.8913      1.00000
    328      -0.8044      1.00000
    329      -0.7788      1.00000
    330      -0.7042      1.00000
    331      -0.6425      1.00000
    332      -0.5200      1.00000
    333       1.6863      0.00000
    334       3.7657      0.00000
    335       4.8508      0.00000
    336       5.0015      0.00000
    337       5.5142      0.00000
    338       6.0353      0.00000
```

The mean potential at the atoms differs from the perfect cell's so that +0.057 eV is added to each, and the perfect cell's highest filled level, −0.081 eV, is taken away. The shares are from VASP's projections on the atoms.

| Spin | Band | Level (eV) | Filling | Atoms spanned | Largest shares |
|---|---|---|---|---|---|
| up | 333 | 0.78 | 1.00 | 10.2 | Zn87 19%, Zn99 19%, O7 7% |
| up | 334 | 3.73 | 0.00 | 27.6 | Zn87 6%, Zn99 6%, Zn95 6% |
| down | 332 | −0.38 | 1.00 | 16.2 | O4 10%, O1 10%, O7 10% |
| down | 333 | 1.82 | 0.00 | 9.4 | Zn87 21%, Zn99 21%, O7 6% |

VASP's potentials at the atoms were these, in eV.

```
       1 -77.5841       2 -77.7416       3 -77.6248       4 -77.6434       5 -77.6323
       6 -77.7405       7 -77.5799       8 -82.7748       9 -82.8207      10 -82.4251
      11 -81.9328      12 -81.8948      13 -82.0386      14 -83.0712      15 -82.0925
      16 -81.9170      17 -82.1569      18 -81.7620      19 -82.2905      20 -81.9981
      21 -81.9905      22 -82.8688      23 -83.1169      24 -82.7432      25 -81.9046
      26 -81.9046      27 -82.0771      28 -82.7592      29 -82.1142      30 -81.9070
      31 -82.5961      32 -82.1020      33 -82.2267      34 -81.9988      35 -81.9439
      36 -82.7652      37 -83.1167      38 -82.4169      39 -81.9267      40 -81.9035
      41 -82.0730      42 -82.7593      43 -82.1171      44 -81.9183      45 -82.1460
      46 -82.1095      47 -82.2892      48 -82.0005      49 -81.9901      50 -83.2156
      51 -82.8088      52 -82.4643      53 -81.9661      54 -81.8925      55 -82.0366
      56 -83.0661      57 -82.0940      58 -81.9321      59 -82.2069      60 -81.7584
      61 -82.2191      62 -81.9972      63 -81.9590      64 -41.2852      65 -41.1640
      66 -41.6163      67 -41.1487      68 -41.3060      69 -41.2739      70 -41.1513
      71 -41.5539      72 -41.1550      73 -41.4815      74 -41.2871      75 -41.1503
      76 -41.5551      77 -41.1511      78 -41.3033      79 -41.3012      80 -41.1611
      81 -41.6136      82 -41.1487      83 -41.2104      84 -41.9787      85 -42.0790
      86 -41.7071      87 -42.6638      88 -41.8456      89 -42.0465      90 -41.8415
      91 -42.1699      92 -41.9785      93 -42.0742      94 -41.8394      95 -42.1678
      96 -42.5123      97 -42.3800      98 -41.6964      99 -42.6595
```

The point-charge model gives +0.213 eV for the images. Beyond 3.87 Å the 77 far atoms' potentials differ from the model's by +0.116 V, with a scatter of 0.099 V. So E_corr = 0.213 − (+1)(0.116) = +0.097 eV.

E_defect − E_perfect = −732.5066 − (−741.3311) = 8.825 eV.

With the second sampling of k the same atoms gave this.

```
   1 F= -.73248905E+03 E0= -.73248905E+03  d E =-.150899E-21  mag=     1.0000
```

There the difference is −732.4891 − (−741.3143) = 8.825 eV. The error bar is √(0.001² + 0.099² + 0.001²), which is rounded to 0.10 eV.

Against the pure elements, with E_F = 0, E_f = 8.825 + (0.097) + (−5.676) + (+1)(−0.648) = 2.60 ± 0.10 eV. It becomes 2.60 + (0.03) = 2.63 eV when F-rich and 2.60 + (−3.37) = −0.77 eV when F-poor.

Another start ended at nearly the same energy, in 99 min of wall time on 16 CPU cores.

```
1 F= -.73250539E+03 E0= -.73250539E+03  d E =-.783200E-35  mag=     1.0000
```

##### Charge 0

VASP printed this energy after each step of the relaxation, in eV, and then these last iterations.

```
   1 F= -.73154753E+03 E0= -.73154753E+03  d E =-.247330E-39
   1 F= -.73161303E+03 E0= -.73161303E+03  d E =-.731613E+03
   2 F= -.73162417E+03 E0= -.73162417E+03  d E =-.731624E+03
   3 F= -.73162604E+03 E0= -.73162604E+03  d E =-.731626E+03
   4 F= -.73162842E+03 E0= -.73162842E+03  d E =-.731628E+03
   1 F= -.73162867E+03 E0= -.73162867E+03  d E =-.506196E-34

       N       E                     dE             d eps       ncg     rms          rms(c)
...
DAV:   8    -0.731629117709E+03    0.10419E-03   -0.47226E-03   880   0.248E-01    0.130E-01
DAV:   9    -0.731628621559E+03    0.49615E-03   -0.54553E-04   544   0.236E-01    0.706E-02
DAV:  10    -0.731627986470E+03    0.63509E-03   -0.16584E-03   720   0.802E-01    0.561E-02
DAV:  11    -0.731628795605E+03   -0.80914E-03   -0.97563E-03  1056   0.530E-01    0.177E-01
DAV:  12    -0.731628764923E+03    0.30682E-04   -0.30527E-03   680   0.135E-01    0.186E-01
DAV:  13    -0.731628673814E+03    0.91109E-04   -0.25507E-04   368   0.462E-02
   1 F= -.73162867E+03 E0= -.73162867E+03  d E =-.506196E-34

  free  energy   TOTEN  =      -731.62867381 eV
  energy  without entropy=     -731.62867381  energy(sigma->0) =     -731.62867381
```

It has 2 electrons more than the nominal charges would give. It started from PET-MAD's structure, slightly shaken. In 6 steps F fell by 0.08 eV, E0 ended at −731.6287 eV, and the largest force ended at 0.024 eV/Å. Its electrons are even in number, and this run had no unpaired spins. The relaxation and the second sampling of k took 10 min of wall time on 16 CPU cores.

Its atoms are O 1 to 7, F 8 to 63, Mg 64 to 83 and Zn 84 to 99. These are the relaxed atoms nearest to the defect, and any others that moved far.

| Atom | From the defect (Å) | Offset x, y, z (Å) | Moved (Å) |
|---|---|---|---|
| Zn99 | 1.62 | 0.27 −1.28 0.96 | 0.30 |
| Zn87 | 1.63 | 0.27 1.28 0.96 | 0.30 |
| Zn97 | 1.73 | 1.40 0.01 −1.02 | 0.24 |
| Zn96 | 2.07 | −1.84 0.00 −0.94 | 0.08 |
| F37 | 2.74 | −1.05 1.47 −2.06 | 0.10 |
| F23 | 2.74 | −1.05 −1.47 −2.07 | 0.09 |
| O6 | 3.00 | 0.00 −3.00 0.05 | 0.10 |
| F50 | 3.01 | 3.00 0.01 0.17 | 0.09 |
| O2 | 3.01 | 0.00 3.01 0.06 | 0.10 |
| F14 | 3.02 | −2.61 1.52 0.11 | 0.03 |
| F56 | 3.02 | −2.61 −1.52 0.11 | 0.03 |
| F9 | 3.11 | −1.03 1.54 2.50 | 0.07 |
| F51 | 3.11 | −1.03 −1.54 2.50 | 0.07 |
| O3 | 3.20 | 1.76 −1.48 −2.23 | 0.12 |

These pairs are much closer than any of their kind in the perfect crystal: Zn–Zn at 2.56 Å.

VASP's levels round the last filled one were these, in eV.

```
 k-point     1 :       0.2720    0.2700    0.4170
  band No.  band energies     occupation
    328      -0.5988      2.00000
    329      -0.5375      2.00000
    330      -0.4874      2.00000
    331      -0.3598      2.00000
    332      -0.2952      2.00000
    333       0.4321      2.00000
    334       3.8181      0.00000
    335       4.4221      0.00000
    336       4.7366      0.00000
    337       5.5529      0.00000
    338       5.9063      0.00000
    339       6.1224      0.00000
```

The mean potential at the atoms differs from the perfect cell's so that +0.068 eV is added to each, and the perfect cell's highest filled level, −0.081 eV, is taken away. The shares are from VASP's projections on the atoms.

| Band | Level (eV) | Filling | Atoms spanned | Largest shares |
|---|---|---|---|---|
| 333 | 0.58 | 1.00 | 16.2 | Zn87 11%, Zn99 11%, Zn97 8% |
| 334 | 3.97 | 0.00 | 26.7 | Zn87 7%, Zn99 7%, Zn95 6% |

E_defect − E_perfect = −731.6287 − (−741.3311) = 9.702 eV.

With the second sampling of k the same atoms gave this.

```
   1 F= -.73160915E+03 E0= -.73160915E+03  d E =-.185857E-20
```

There the difference is −731.6091 − (−741.3143) = 9.705 eV. The error bar is √(0.003² + 0.001²), which is rounded to 0.01 eV.

Against the pure elements, with E_F = 0, E_f = 9.702 + (−5.676) = 4.03 ± 0.01 eV. It becomes 4.03 + (0.03) = 4.05 eV when F-rich and 4.03 + (−3.37) = 0.65 eV when F-poor.

##### Charge 0, another start, from the atoms of charge +1

VASP printed this energy after each step of the relaxation, in eV, and then these last iterations.

```
   1 F= -.73021723E+03 E0= -.73021723E+03  d E =-.657532E-38
   1 F= -.73117550E+03 E0= -.73117550E+03  d E =-.731175E+03
   2 F= -.73127778E+03 E0= -.73127778E+03  d E =-.731278E+03
   3 F= -.73132548E+03 E0= -.73132548E+03  d E =-.731325E+03
   4 F= -.73134549E+03 E0= -.73134549E+03  d E =-.731345E+03
   5 F= -.73135385E+03 E0= -.73135385E+03  d E =-.731354E+03
   6 F= -.73135762E+03 E0= -.73135762E+03  d E =-.731358E+03
   7 F= -.73135847E+03 E0= -.73135847E+03  d E =-.731358E+03
   8 F= -.73135963E+03 E0= -.73135963E+03  d E =-.731360E+03
   9 F= -.73136016E+03 E0= -.73136016E+03  d E =-.731360E+03
   1 F= -.73136051E+03 E0= -.73136051E+03  d E =-.119801E-17

       N       E                     dE             d eps       ncg     rms          rms(c)
...
DAV:   7    -0.731361475196E+03    0.30364E-02   -0.95818E-03  1000   0.434E-01    0.220E-01
DAV:   8    -0.731360809153E+03    0.66604E-03   -0.10415E-02   984   0.399E-01    0.107E-01
DAV:   9    -0.731360287863E+03    0.52129E-03   -0.58300E-04   512   0.283E-01    0.733E-02
DAV:  10    -0.731360430240E+03   -0.14238E-03   -0.49882E-03  1064   0.374E-01    0.881E-02
DAV:  11    -0.731360586582E+03   -0.15634E-03   -0.24111E-03   704   0.130E-01    0.117E-01
DAV:  12    -0.731360512151E+03    0.74430E-04   -0.23385E-04   360   0.543E-02
   1 F= -.73136051E+03 E0= -.73136051E+03  d E =-.119801E-17

  free  energy   TOTEN  =      -731.36051215 eV
  energy  without entropy=     -731.36051215  energy(sigma->0) =     -731.36051215
```

It has 2 electrons more than the nominal charges would give. It started from an earlier relaxed structure of charge +1, whose atoms had ended in other places. In 11 steps F fell by 1.14 eV, E0 ended at −731.3605 eV, and the largest force ended at 0.035 eV/Å. Its electrons are even in number, and this run had no unpaired spins. The relaxation and the second sampling of k took 19 min of wall time on 16 CPU cores.

Its atoms are O 1 to 7, F 8 to 63, Mg 64 to 83 and Zn 84 to 99. These are the relaxed atoms nearest to the defect, and any others that moved far.

| Atom | From the defect (Å) | Offset x, y, z (Å) | Moved (Å) |
|---|---|---|---|
| Zn99 | 1.56 | 0.17 −1.22 0.95 | 0.37 |
| Zn87 | 1.56 | 0.17 1.23 0.95 | 0.37 |
| Zn96 | 1.82 | −1.65 0.00 −0.76 | 0.20 |
| Zn97 | 2.69 | 2.24 −0.01 −1.49 | 0.77 |
| F23 | 2.71 | −1.01 −1.48 −2.03 | 0.13 |
| F37 | 2.71 | −1.01 1.49 −2.03 | 0.12 |
| F50 | 2.94 | 2.93 0.00 0.26 | 0.05 |
| O6 | 2.97 | −0.01 −2.97 0.06 | 0.13 |
| O2 | 2.98 | −0.01 2.98 0.07 | 0.13 |
| F56 | 3.08 | −2.66 −1.54 0.12 | 0.03 |
| F14 | 3.08 | −2.66 1.55 0.12 | 0.03 |
| F51 | 3.20 | −1.05 −1.58 2.57 | 0.06 |
| F9 | 3.20 | −1.05 1.58 2.58 | 0.06 |
| O1 | 3.24 | 1.70 1.55 2.28 | 0.10 |

These pairs are much closer than any of their kind in the perfect crystal: Zn–Zn at 2.46 Å.

VASP's levels round the last filled one were these, in eV.

```
 k-point     1 :       0.2720    0.2700    0.4170
  band No.  band energies     occupation
    328      -0.5978      2.00000
    329      -0.5170      2.00000
    330      -0.5039      2.00000
    331      -0.3641      2.00000
    332      -0.2463      2.00000
    333       0.7260      2.00000
    334       3.8341      0.00000
    335       4.7659      0.00000
    336       4.9763      0.00000
    337       5.7589      0.00000
    338       5.9896      0.00000
    339       6.2922      0.00000
```

The mean potential at the atoms differs from the perfect cell's so that +0.060 eV is added to each, and the perfect cell's highest filled level, −0.081 eV, is taken away. The shares are from VASP's projections on the atoms.

| Band | Level (eV) | Filling | Atoms spanned | Largest shares |
|---|---|---|---|---|
| 333 | 0.87 | 1.00 | 12.3 | Zn87 16%, Zn99 16%, Zn96 10% |
| 334 | 3.97 | 0.00 | 30.7 | Zn87 5%, Zn99 5%, Zn97 5% |

E_defect − E_perfect = −731.3605 − (−741.3311) = 9.971 eV.

With the second sampling of k the same atoms gave this.

```
   1 F= -.73134193E+03 E0= -.73134193E+03  d E =-.238249E-36
```

There the difference is −731.3419 − (−741.3143) = 9.972 eV. The error bar is √(0.002² + 0.000²), which is rounded to 0.01 eV.

Against the pure elements, with E_F = 0, E_f = 9.971 + (−5.676) = 4.29 ± 0.01 eV. It becomes 4.29 + (0.03) = 4.32 eV when F-rich and 4.29 + (−3.37) = 0.92 eV when F-poor. The first start shown for this charge has a formation energy lower by 0.268 eV, and that one counts.

##### Its transition levels

Its lowest states cross where E_F = (4.03 − (1.02))/2 = 1.50 eV, from +2 to 0.

#### The O interstitial, from void 8

##### Charge 0

VASP printed this energy after each step of the relaxation, in eV, and then these last iterations.

```
   1 F= -.74500381E+03 E0= -.74500381E+03  d E =-.668086E-34  mag=     0.0000
   1 F= -.74510121E+03 E0= -.74510121E+03  d E =-.745101E+03  mag=    -0.0000
   2 F= -.74510933E+03 E0= -.74510933E+03  d E =-.745109E+03  mag=     0.0000
   3 F= -.74511432E+03 E0= -.74511432E+03  d E =-.745114E+03  mag=    -0.0000
   4 F= -.74466082E+03 E0= -.74466082E+03  d E =-.744661E+03  mag=     0.0000
   5 F= -.74510427E+03 E0= -.74510427E+03  d E =-.745104E+03  mag=     0.0000
   6 F= -.74511159E+03 E0= -.74511159E+03  d E =-.745112E+03  mag=     0.0000
   7 F= -.74511526E+03 E0= -.74511526E+03  d E =-.745115E+03  mag=     0.0000
   8 F= -.74511591E+03 E0= -.74511591E+03  d E =-.745116E+03  mag=     0.0000
   9 F= -.74463618E+03 E0= -.74463618E+03  d E =-.744636E+03  mag=    -0.0000
  10 F= -.74510475E+03 E0= -.74510475E+03  d E =-.745105E+03  mag=    -0.0000
  11 F= -.74511200E+03 E0= -.74511200E+03  d E =-.745112E+03  mag=    -0.0000
  12 F= -.74502640E+03 E0= -.74502640E+03  d E =-.745026E+03  mag=    -0.0000
   1 F= -.74511231E+03 E0= -.74511231E+03  d E =-.912423E-36  mag=    -0.0000

       N       E                     dE             d eps       ncg     rms          rms(c)
DAV:   1    -0.745112304694E+03   -0.74511E+03   -0.11560E-04   784   0.314E-02    0.110E-02
DAV:   2    -0.745112306628E+03   -0.19347E-05   -0.15479E-05   784   0.136E-02    0.997E-03
DAV:   3    -0.745112306045E+03    0.58304E-06   -0.25314E-06   752   0.437E-03
   1 F= -.74511231E+03 E0= -.74511231E+03  d E =-.912423E-36  mag=    -0.0000

  free  energy   TOTEN  =      -745.11230605 eV
  energy  without entropy=     -745.11230605  energy(sigma->0) =     -745.11230605
```

It has 2 holes more than the nominal charges would give. It started from PET-MAD's structure, slightly shaken. In 14 steps F fell by 0.11 eV, E0 ended at −745.1123 eV, and the largest force ended at 0.060 eV/Å. The cell's moment is 0.00 μB. The relaxation and the second sampling of k took 35 min of wall time on 16 CPU cores.

Its atoms are O 1 to 9, F 10 to 65, Mg 66 to 85 and Zn 86 to 101. These are the relaxed atoms nearest to the defect, and any others that moved far or hold much spin, with the moments that VASP found in their spheres.

| Atom | From the defect (Å) | Offset x, y, z (Å) | Moved (Å) | Moment (μB) |
|---|---|---|---|---|
| O9 (the defect's) | 0.00 | 0.00 0.00 0.00 |  | 0.00 |
| O3 | 1.48 | −0.25 −0.03 −1.45 | 0.78 | 0.00 |
| Zn99 | 1.89 | −0.53 1.70 0.62 | 0.24 | 0.00 |
| Zn95 | 1.89 | −0.52 −1.70 0.64 | 0.26 | 0.00 |
| Zn92 | 2.52 | 1.64 0.01 −1.92 | 0.36 | 0.00 |
| F52 | 2.70 | 0.91 1.61 1.97 | 0.13 | 0.00 |
| F38 | 2.70 | 0.93 −1.59 1.98 | 0.14 | 0.00 |
| Zn93 | 2.94 | −2.11 0.01 −2.05 | 0.41 | 0.00 |
| F19 | 2.98 | 2.50 −1.46 −0.72 | 0.14 | 0.00 |
| F33 | 2.99 | 2.50 1.47 −0.71 | 0.12 | 0.00 |
| F25 | 3.06 | −3.04 0.01 −0.37 | 0.11 | 0.00 |
| O1 | 3.14 | −0.23 −3.06 −0.64 | 0.04 | 0.00 |
| O5 | 3.15 | −0.24 3.07 −0.65 | 0.04 | 0.00 |
| O6 | 3.16 | −2.09 −1.57 1.77 | 0.15 | 0.00 |

These pairs are much closer than any of their kind in the perfect crystal: O–O at 1.48 Å.

VASP's levels round the last filled one were these, in eV. The second spin's were the same.

```
 spin component 1
 k-point     1 :       0.2720    0.2700    0.4170
  band No.  band energies     occupation
    334      -0.5037      1.00000
    335      -0.3887      1.00000
    336      -0.3489      1.00000
    337      -0.1266      1.00000
    338       0.6135      1.00000
    339       0.6411      1.00000
    340       3.7178      0.00000
    341       5.0015      0.00000
    342       5.6480      0.00000
    343       5.8313      0.00000
    344       6.0671      0.00000
    345       6.2703      0.00000
```

The mean potential at the atoms differs from the perfect cell's so that −0.043 eV is added to each, and the perfect cell's highest filled level, −0.081 eV, is taken away. The shares are from VASP's projections on the atoms.

| Band | Level (eV) | Filling | Atoms spanned | Largest shares |
|---|---|---|---|---|
| 338 | 0.65 | 1.00 | 4.9 | O9 33%, O3 28%, Zn92 8% |
| 339 | 0.68 | 1.00 | 4.4 | O3 38%, O9 26%, Zn95 8% |
| 340 | 3.76 | 0.00 | 32.6 | Zn89 5%, Zn97 5%, Zn91 4% |

E_defect − E_perfect = −745.1123 − (−741.3311) = −3.781 eV.

With the second sampling of k the same atoms gave this.

```
   1 F= -.74509543E+03 E0= -.74509543E+03  d E =-.894163E-36  mag=     0.0000
```

There the difference is −745.0954 − (−741.3143) = −3.781 eV. The error bar is √(0.000² + 0.010²), which is rounded to 0.01 eV.

Against the pure elements, with E_F = 0, E_f = −3.781 − (−5.676) = 1.89 ± 0.01 eV. It becomes 1.89 − (0.03) = 1.87 eV when F-rich and 1.89 − (−3.37) = 5.27 eV when F-poor.

##### Charge −1

VASP printed this energy after each step of the relaxation, in eV, and then these last iterations.

```
   1 F= -.74061008E+03 E0= -.74061008E+03  d E =-.224235E-05  mag=     1.0000
   1 F= -.74126065E+03 E0= -.74126065E+03  d E =-.741261E+03  mag=     1.0000
   2 F= -.74134135E+03 E0= -.74134135E+03  d E =-.741341E+03  mag=     1.0000
   3 F= -.74135488E+03 E0= -.74135488E+03  d E =-.741355E+03  mag=     1.0000
   4 F= -.74135949E+03 E0= -.74135949E+03  d E =-.741359E+03  mag=     1.0000
   5 F= -.74112577E+03 E0= -.74112577E+03  d E =-.741126E+03  mag=     1.0000
   6 F= -.74135569E+03 E0= -.74135569E+03  d E =-.741356E+03  mag=     1.0000
   7 F= -.74136137E+03 E0= -.74136137E+03  d E =-.741361E+03  mag=     1.0000
   8 F= -.74112337E+03 E0= -.74112337E+03  d E =-.741123E+03  mag=     1.0000
   9 F= -.74136206E+03 E0= -.74136206E+03  d E =-.741362E+03  mag=     1.0000
  10 F= -.74136294E+03 E0= -.74136294E+03  d E =-.741363E+03  mag=     1.0000
  11 F= -.74136604E+03 E0= -.74136604E+03  d E =-.741366E+03  mag=     1.0000
  12 F= -.74096877E+03 E0= -.74096877E+03  d E =-.740969E+03  mag=     1.0000
  13 F= -.74135330E+03 E0= -.74135330E+03  d E =-.741353E+03  mag=     1.0000
  14 F= -.74136293E+03 E0= -.74136293E+03  d E =-.741363E+03  mag=     1.0000
   1 F= -.74136349E+03 E0= -.74136349E+03  d E =-.441084E-07  mag=     1.0000

       N       E                     dE             d eps       ncg     rms          rms(c)
DAV:   1    -0.741363492665E+03   -0.74136E+03   -0.47324E-06   704   0.518E-03    0.347E-03
DAV:   2    -0.741363492597E+03    0.68569E-07   -0.90781E-07   704   0.270E-03    0.323E-03
DAV:   3    -0.741363492606E+03   -0.90949E-08   -0.20121E-07   704   0.996E-04
   1 F= -.74136349E+03 E0= -.74136349E+03  d E =-.441084E-07  mag=     1.0000

  free  energy   TOTEN  =      -741.36349261 eV
  energy  without entropy=     -741.36349256  energy(sigma->0) =     -741.36349258
```

It started from PET-MAD's structure, with the bonds round one or two ions bent to hold the extra charge, slightly shaken. In 16 steps F fell by 0.75 eV, E0 ended at −741.3635 eV, and the largest force ended at 0.095 eV/Å. The cell's moment is 1.00 μB. The relaxation and the second sampling of k took 38 min of wall time on 16 CPU cores.

Its atoms are O 1 to 9, F 10 to 65, Mg 66 to 85 and Zn 86 to 101. These are the relaxed atoms nearest to the defect, and any others that moved far or hold much spin, with the moments that VASP found in their spheres.

| Atom | From the defect (Å) | Offset x, y, z (Å) | Moved (Å) | Moment (μB) |
|---|---|---|---|---|
| O9 (the defect's) | 0.00 | 0.00 0.00 0.00 |  | 0.01 |
| O3 | 1.48 | −0.24 0.00 −1.46 | 0.73 | 0.01 |
| Zn95 | 1.91 | −0.55 −1.72 0.61 | 0.29 | 0.02 |
| Zn99 | 1.91 | −0.56 1.71 0.63 | 0.30 | 0.02 |
| Zn92 | 2.55 | 1.62 0.02 −1.97 | 0.37 | 0.01 |
| F52 | 2.66 | 0.98 1.60 1.89 | 0.16 | 0.01 |
| F38 | 2.67 | 0.97 −1.60 1.90 | 0.16 | 0.01 |
| Zn93 | 2.93 | −2.08 −0.01 −2.06 | 0.32 | 0.02 |
| F19 | 3.01 | 2.51 −1.46 −0.78 | 0.15 | 0.00 |
| F33 | 3.02 | 2.52 1.47 −0.76 | 0.13 | 0.00 |
| O5 | 3.13 | −0.25 3.05 −0.69 | 0.06 | 0.02 |
| O1 | 3.15 | −0.24 −3.06 −0.71 | 0.04 | 0.02 |
| O6 | 3.17 | −2.15 −1.58 1.71 | 0.15 | 0.02 |
| O8 | 3.18 | −2.16 1.57 1.73 | 0.17 | 0.02 |
| F10 | 3.65 | 1.08 −1.67 −3.06 | 0.31 | 0.01 |
| F24 | 3.65 | 1.07 1.70 −3.05 | 0.32 | 0.01 |

These pairs are much closer than any of their kind in the perfect crystal: O–O at 1.48 Å.

VASP's levels round the last filled one were these, in eV.

```
 spin component 1
 k-point     1 :       0.2720    0.2700    0.4170
  band No.  band energies     occupation
    335      -0.0711      1.00000
    336      -0.0304      1.00000
    337       0.2105      1.00000
    338       0.9319      1.00000
    339       0.9760      1.00000
    340       3.8024      1.00000
    341       5.2244      0.00000
    342       5.7419      0.00000
    343       5.9034      0.00000
    344       6.1391      0.00000
    345       6.4368      0.00000
    346       6.7003      0.00000
 spin component 2
 k-point     1 :       0.2720    0.2700    0.4170
  band No.  band energies     occupation
    334      -0.2047      1.00000
    335      -0.0421      1.00000
    336       0.0167      1.00000
    337       0.2601      1.00000
    338       0.9513      1.00000
    339       1.0032      1.00000
    340       3.9435      0.00000
    341       5.2944      0.00000
    342       5.8005      0.00000
    343       6.0315      0.00000
    344       6.2422      0.00000
    345       6.5326      0.00000
```

The mean potential at the atoms differs from the perfect cell's so that −0.040 eV is added to each, and the perfect cell's highest filled level, −0.081 eV, is taken away. The shares are from VASP's projections on the atoms.

| Spin | Band | Level (eV) | Filling | Atoms spanned | Largest shares |
|---|---|---|---|---|---|
| up | 337 | 0.25 | 1.00 | 16.3 | O7 11%, O8 8%, O6 8% |
| up | 338 | 0.97 | 1.00 | 4.8 | O9 36%, O3 25%, Zn92 8% |
| up | 339 | 1.02 | 1.00 | 4.3 | O3 39%, O9 27%, Zn95 8% |
| up | 340 | 3.84 | 1.00 | 32.5 | Zn89 5%, Zn97 5%, Zn91 4% |
| up | 341 | 5.26 | 0.00 | 10.9 | O9 21%, O3 19%, O7 5% |
| down | 337 | 0.30 | 1.00 | 16 | O7 11%, O8 8%, O6 8% |
| down | 338 | 0.99 | 1.00 | 4.8 | O9 36%, O3 24%, Zn92 8% |
| down | 339 | 1.04 | 1.00 | 4.3 | O3 38%, O9 27%, Zn95 8% |
| down | 340 | 3.98 | 0.00 | 32.7 | Zn89 5%, Zn97 5%, Zn91 4% |

The defect, or an ion beside it, has given up one or more of the electrons that its nominal charge would keep. The orbital that holds the electron, or part of it, spans 32.5 atoms and lies near the conduction band's edge, so the electron has gone to the band. From this start the defect doesn't localise that carrier, so this isn't counted as a charge state of its own. The carrier is taken as free, which leaves out any weaker binding.

##### Charge −2, started in void 1, away from the host's anions

VASP printed this energy after each step of the relaxation, in eV, and then these last iterations.

```
   1 F= -.73395130E+03 E0= -.73395129E+03  d E =-.228906E-04
   1 F= -.73851916E+03 E0= -.73851916E+03  d E =-.738519E+03
   2 F= -.74051521E+03 E0= -.74051521E+03  d E =-.740515E+03
   3 F= -.74109024E+03 E0= -.74109024E+03  d E =-.741090E+03
   4 F= -.74138958E+03 E0= -.74138958E+03  d E =-.741390E+03
   5 F= -.74148826E+03 E0= -.74148826E+03  d E =-.741488E+03
   6 F= -.74154428E+03 E0= -.74154428E+03  d E =-.741544E+03
   7 F= -.74157038E+03 E0= -.74157038E+03  d E =-.741570E+03
   8 F= -.74159194E+03 E0= -.74159194E+03  d E =-.741592E+03
   9 F= -.74160984E+03 E0= -.74160984E+03  d E =-.741610E+03
  10 F= -.74163457E+03 E0= -.74163457E+03  d E =-.741635E+03
  11 F= -.74165751E+03 E0= -.74165751E+03  d E =-.741658E+03
  12 F= -.74167985E+03 E0= -.74167985E+03  d E =-.741680E+03
  13 F= -.74169409E+03 E0= -.74169409E+03  d E =-.741694E+03
  14 F= -.74170649E+03 E0= -.74170649E+03  d E =-.741706E+03
  15 F= -.74171257E+03 E0= -.74171257E+03  d E =-.741713E+03
  16 F= -.74171721E+03 E0= -.74171721E+03  d E =-.741717E+03
  17 F= -.74171817E+03 E0= -.74171817E+03  d E =-.741718E+03
  18 F= -.74172052E+03 E0= -.74172052E+03  d E =-.741721E+03
   1 F= -.74172114E+03 E0= -.74172114E+03  d E =-.944227E-43

       N       E                     dE             d eps       ncg     rms          rms(c)
...
DAV:   6    -0.741723517320E+03    0.50992E-02   -0.15723E-02   992   0.430E-01    0.378E-01
DAV:   7    -0.741721248350E+03    0.22690E-02   -0.11495E-02  1000   0.428E-01    0.143E-01
DAV:   8    -0.741721125437E+03    0.12291E-03   -0.32073E-03   952   0.272E-01    0.129E-01
DAV:   9    -0.741720393061E+03    0.73238E-03   -0.44411E-04   464   0.534E-01    0.445E-02
DAV:  10    -0.741721031982E+03   -0.63892E-03   -0.80042E-03  1008   0.410E-01    0.145E-01
DAV:  11    -0.741721139084E+03   -0.10710E-03   -0.19964E-03   696   0.126E-01
   1 F= -.74172114E+03 E0= -.74172114E+03  d E =-.944227E-43

  free  energy   TOTEN  =      -741.72113908 eV
  energy  without entropy=     -741.72113908  energy(sigma->0) =     -741.72113908
```

At this charge every ion could keep its nominal one. It started from the perfect crystal's positions, slightly shaken. In 20 steps F fell by 7.77 eV, E0 ended at −741.7211 eV, and the largest force ended at 0.065 eV/Å. Its electrons are even in number, and this run had no unpaired spins. The relaxation and the second sampling of k took 33 min of wall time on 16 CPU cores.

Its atoms are O 1 to 9, F 10 to 65, Mg 66 to 85 and Zn 86 to 101. These are the relaxed atoms nearest to the defect, and any others that moved far.

| Atom | From the defect (Å) | Offset x, y, z (Å) | Moved (Å) |
|---|---|---|---|
| O9 (the defect's) | 0.00 | 0.00 0.00 0.00 |  |
| Zn100 | 1.86 | 0.61 0.00 1.76 | 0.29 |
| Zn95 | 2.01 | −1.35 −1.39 −0.54 | 0.19 |
| Zn99 | 2.01 | −1.34 1.39 −0.56 | 0.19 |
| Zn92 | 2.06 | 0.54 −0.01 −1.99 | 0.68 |
| O3 | 2.44 | −1.48 0.00 −1.95 | 0.50 |
| F52 | 2.56 | −0.23 2.43 0.78 | 0.94 |
| F38 | 2.57 | −0.23 −2.44 0.77 | 0.96 |
| F62 | 2.86 | 2.68 0.00 0.98 | 0.17 |
| F33 | 2.88 | 1.87 1.54 −1.57 | 0.21 |
| F19 | 2.89 | 1.88 −1.55 −1.57 | 0.22 |
| Zn101 | 3.05 | −2.47 0.03 1.80 | 0.15 |
| O7 | 3.18 | −0.97 0.01 3.03 | 0.13 |
| O6 | 3.36 | −2.93 −1.49 0.70 | 0.17 |
| F24 | 3.87 | 0.27 1.29 −3.64 | 0.38 |
| F10 | 3.89 | 0.27 −1.30 −3.65 | 0.37 |
| Zn93 | 4.27 | −2.87 0.02 −3.16 | 0.39 |
| Zn87 | 4.61 | −1.05 −1.56 4.21 | 0.30 |
| Zn91 | 4.63 | −1.05 1.58 4.22 | 0.31 |

VASP's levels round the last filled one were these, in eV.

```
 k-point     1 :       0.2720    0.2700    0.4170
  band No.  band energies     occupation
    335       0.5662      2.00000
    336       0.6203      2.00000
    337       0.7615      2.00000
    338       1.1355      2.00000
    339       1.4869      2.00000
    340       1.5543      2.00000
    341       4.4251      0.00000
    342       5.8271      0.00000
    343       6.4270      0.00000
    344       6.5087      0.00000
    345       6.5721      0.00000
    346       6.8407      0.00000
```

The mean potential at the atoms differs from the perfect cell's so that −0.058 eV is added to each, and the perfect cell's highest filled level, −0.081 eV, is taken away. The shares are from VASP's projections on the atoms.

| Band | Level (eV) | Filling | Atoms spanned | Largest shares |
|---|---|---|---|---|
| 335 | 0.59 | 1.00 | 15.9 | O1 11%, O7 11%, O5 9% |
| 336 | 0.64 | 1.00 | 13.2 | O3 12%, Zn95 12%, Zn99 11% |
| 337 | 0.79 | 1.00 | 14.7 | O9 14%, O1 10%, O5 9% |
| 338 | 1.16 | 1.00 | 7 | O9 27%, O3 20%, Zn92 12% |
| 339 | 1.51 | 1.00 | 5.8 | O9 31%, O3 22%, Zn99 10% |
| 340 | 1.58 | 1.00 | 6.3 | O9 30%, O3 19%, Zn95 11% |
| 341 | 4.45 | 0.00 | 34.9 | Zn101 5%, Zn87 4%, Zn91 4% |

VASP's potentials at the atoms were these, in eV.

```
       1 -76.2068       2 -76.6070       3 -75.5234       4 -76.5987       5 -76.2306
       6 -76.4938       7 -76.5900       8 -76.4928       9 -75.0678      10 -81.3586
      11 -82.0090      12 -82.2354      13 -82.9110      14 -82.8486      15 -82.3532
      16 -82.3853      17 -82.7252      18 -82.7656      19 -81.9156      20 -81.4187
      21 -82.6214      22 -82.8758      23 -82.6090      24 -81.3322      25 -82.1150
      26 -82.2493      27 -82.9014      28 -82.8408      29 -82.2862      30 -82.2682
      31 -82.8010      32 -82.7753      33 -81.8829      34 -80.6944      35 -82.6214
      36 -82.8870      37 -82.5908      38 -80.9887      39 -82.0422      40 -82.4671
      41 -82.9046      42 -82.8526      43 -82.3486      44 -82.3571      45 -82.7335
      46 -82.8026      47 -81.8733      48 -81.4185      49 -82.6630      50 -82.8734
      51 -82.5546      52 -80.9779      53 -82.3077      54 -82.4676      55 -82.9071
      56 -82.8989      57 -82.3621      58 -82.3339      59 -82.6439      60 -82.7960
      61 -81.8690      62 -81.3928      63 -82.6615      64 -82.8592      65 -82.5620
      66 -42.1019      67 -41.9407      68 -41.7745      69 -42.1925      70 -41.1294
      71 -42.0968      72 -41.9986      73 -41.8279      74 -42.1919      75 -41.1325
      76 -42.1041      77 -41.9395      78 -41.7767      79 -42.1755      80 -41.4297
      81 -42.1011      82 -41.9633      83 -41.7990      84 -42.1825      85 -41.4230
      86 -41.4935      87 -41.0326      88 -40.9573      89 -41.0325      90 -41.4890
      91 -41.0230      92 -40.9864      93 -40.8377      94 -41.3809      95 -40.3521
      96 -40.9561      97 -41.0324      98 -41.3803      99 -40.3710     100 -40.9116
     101 -41.2191
```

The point-charge model gives +0.852 eV for the images. Beyond 3.87 Å the 82 far atoms' potentials differ from the model's by −0.167 V, with a scatter of 0.247 V. So E_corr = 0.852 − (−2)(−0.167) = +0.519 eV.

E_defect − E_perfect = −741.7211 − (−741.3311) = −0.390 eV.

With the second sampling of k the same atoms gave this.

```
   1 F= -.74170643E+03 E0= -.74170643E+03  d E =-.163520E-27
```

There the difference is −741.7064 − (−741.3143) = −0.392 eV. The error bar is √(0.002² + 0.493² + 0.001²), which is rounded to 0.50 eV.

Against the pure elements, with E_F = 0, E_f = −0.390 + (0.519) − (−5.676) + (−2)(−0.648) = 7.10 ± 0.50 eV. It becomes 7.10 − (0.03) = 7.07 eV when F-rich and 7.10 − (−3.37) = 10.47 eV when F-poor.

##### Charge −2, another start

VASP printed this energy after each step of the relaxation, in eV, and then these last iterations.

```
   1 F= -.73577105E+03 E0= -.73577044E+03  d E =-.121981E-02
   1 F= -.73724109E+03 E0= -.73724109E+03  d E =-.737241E+03
   2 F= -.73736386E+03 E0= -.73736386E+03  d E =-.737364E+03
   3 F= -.73739350E+03 E0= -.73739350E+03  d E =-.737394E+03
   4 F= -.73739767E+03 E0= -.73739767E+03  d E =-.737398E+03
   5 F= -.73740490E+03 E0= -.73740490E+03  d E =-.737405E+03
   6 F= -.73740760E+03 E0= -.73740760E+03  d E =-.737408E+03
   1 F= -.73740826E+03 E0= -.73740826E+03  d E =-.160367E-18

       N       E                     dE             d eps       ncg     rms          rms(c)
...
DAV:   7    -0.737409282175E+03    0.17481E-02   -0.20921E-02  1016   0.708E-01    0.101E-01
DAV:   8    -0.737409043473E+03    0.23870E-03   -0.27746E-03   720   0.174E-01    0.125E-01
DAV:   9    -0.737408290194E+03    0.75328E-03   -0.76605E-04   536   0.401E-01    0.561E-02
DAV:  10    -0.737408018949E+03    0.27125E-03   -0.22248E-03   760   0.557E-01    0.583E-02
DAV:  11    -0.737408245705E+03   -0.22676E-03   -0.41946E-03   904   0.177E-01    0.851E-02
DAV:  12    -0.737408260832E+03   -0.15128E-04   -0.46010E-04   384   0.671E-02
   1 F= -.73740826E+03 E0= -.73740826E+03  d E =-.160367E-18

  free  energy   TOTEN  =      -737.40826083 eV
  energy  without entropy=     -737.40826083  energy(sigma->0) =     -737.40826083
```

It started from PET-MAD's structure, slightly shaken. In 8 steps F fell by 1.64 eV, E0 ended at −737.4083 eV, and the largest force ended at 0.021 eV/Å. Its electrons are even in number, and this run had no unpaired spins. The relaxation and the second sampling of k took 28 min of wall time on 16 CPU cores.

Its atoms are O 1 to 9, F 10 to 65, Mg 66 to 85 and Zn 86 to 101. These are the relaxed atoms nearest to the defect, and any others that moved far.

| Atom | From the defect (Å) | Offset x, y, z (Å) | Moved (Å) |
|---|---|---|---|
| O9 (the defect's) | 0.00 | 0.00 0.00 0.00 |  |
| O3 | 1.48 | −0.26 −0.04 −1.45 | 0.71 |
| Zn95 | 1.92 | −0.57 −1.72 0.64 | 0.32 |
| Zn99 | 1.92 | −0.59 1.71 0.64 | 0.32 |
| Zn92 | 2.55 | 1.60 −0.01 −1.98 | 0.38 |
| F52 | 2.64 | 1.01 1.58 1.86 | 0.22 |
| F38 | 2.66 | 1.02 −1.59 1.87 | 0.23 |
| Zn93 | 2.94 | −2.11 −0.02 −2.05 | 0.30 |
| F33 | 3.03 | 2.53 1.46 −0.78 | 0.18 |
| F19 | 3.04 | 2.53 −1.48 −0.78 | 0.18 |
| O5 | 3.13 | −0.26 3.03 −0.71 | 0.08 |
| O1 | 3.15 | −0.26 −3.06 −0.70 | 0.07 |
| O6 | 3.20 | −2.20 −1.56 1.72 | 0.17 |
| O8 | 3.20 | −2.21 1.55 1.73 | 0.18 |
| F24 | 3.66 | 1.12 1.66 −3.07 | 0.37 |
| F10 | 3.68 | 1.12 −1.68 −3.08 | 0.38 |

These pairs are much closer than any of their kind in the perfect crystal: O–O at 1.48 Å.

VASP's levels round the last filled one were these, in eV.

```
 k-point     1 :       0.2720    0.2700    0.4170
  band No.  band energies     occupation
    335       0.2382      2.00000
    336       0.3261      2.00000
    337       0.5617      2.00000
    338       1.2401      2.00000
    339       1.3060      2.00000
    340       3.9836      2.00000
    341       5.4652      0.00000
    342       5.8165      0.00000
    343       6.0700      0.00000
    344       6.2382      0.00000
    345       6.5945      0.00000
    346       6.6643      0.00000
```

The mean potential at the atoms differs from the perfect cell's so that −0.035 eV is added to each, and the perfect cell's highest filled level, −0.081 eV, is taken away. The shares are from VASP's projections on the atoms.

| Band | Level (eV) | Filling | Atoms spanned | Largest shares |
|---|---|---|---|---|
| 335 | 0.28 | 1.00 | 17.3 | O7 14%, O6 7%, O8 7% |
| 336 | 0.37 | 1.00 | 12.2 | O2 14%, O4 14%, Zn97 9% |
| 337 | 0.61 | 1.00 | 16 | O7 11%, O8 8%, O6 8% |
| 338 | 1.29 | 1.00 | 4.7 | O9 38%, O3 24%, Zn92 8% |
| 339 | 1.35 | 1.00 | 4.2 | O3 38%, O9 28%, Zn95 8% |
| 340 | 4.03 | 1.00 | 32.7 | Zn89 5%, Zn97 4%, Zn91 4% |
| 341 | 5.51 | 0.00 | 12.8 | O9 18%, O3 17%, O7 5% |

The defect, or an ion beside it, has given up one or more of the electrons that its nominal charge would keep. The orbital that holds the electron, or part of it, spans 32.7 atoms and lies near the conduction band's edge, so the electron has gone to the band. Another start for this charge left no carrier in a band, and that one counts as the defect's own state. Its cell's energy is 4.31 eV lower than this.

##### Its transition levels

Its lowest states cross where E_F = (7.10 − (1.89))/2 = 2.60 eV, from 0 to −2.

#### The O-on-F antisite, on site F2

##### Charge +1

VASP printed this energy after each step of the relaxation, in eV, and then these last iterations.

```
   1 F= -.73952912E+03 E0= -.73952912E+03  d E =-.215342E-05  mag=     2.0000
   1 F= -.74049295E+03 E0= -.74049295E+03  d E =-.740493E+03  mag=     2.0000
   2 F= -.74058837E+03 E0= -.74058837E+03  d E =-.740588E+03  mag=     2.0000
   3 F= -.74060372E+03 E0= -.74060372E+03  d E =-.740604E+03  mag=     2.0000
   4 F= -.74060940E+03 E0= -.74060940E+03  d E =-.740609E+03  mag=     2.0000
   5 F= -.74061066E+03 E0= -.74061066E+03  d E =-.740611E+03  mag=     2.0000
   6 F= -.73918121E+03 E0= -.73918121E+03  d E =-.739181E+03  mag=     2.0000
   7 F= -.74056517E+03 E0= -.74056517E+03  d E =-.740565E+03  mag=     2.0000
   8 F= -.74060502E+03 E0= -.74060502E+03  d E =-.740605E+03  mag=     2.0000
   9 F= -.74060429E+03 E0= -.74060429E+03  d E =-.740604E+03  mag=     2.0000
  10 F= -.74057706E+03 E0= -.74057706E+03  d E =-.740577E+03  mag=     2.0000
  11 F= -.74060528E+03 E0= -.74060528E+03  d E =-.740605E+03  mag=     2.0000
  12 F= -.74060866E+03 E0= -.74060866E+03  d E =-.740609E+03  mag=     2.0000
   1 F= -.74060918E+03 E0= -.74060918E+03  d E =-.246774E-06  mag=     2.0000

       N       E                     dE             d eps       ncg     rms          rms(c)
DAV:   1    -0.740609175052E+03   -0.74061E+03   -0.55830E-05   704   0.267E-02    0.199E-02
DAV:   2    -0.740609177835E+03   -0.27826E-05   -0.14823E-05   696   0.110E-02    0.191E-02
DAV:   3    -0.740609178377E+03   -0.54170E-06   -0.25019E-06   696   0.363E-03
   1 F= -.74060918E+03 E0= -.74060918E+03  d E =-.246774E-06  mag=     2.0000

  free  energy   TOTEN  =      -740.60917838 eV
  energy  without entropy=     -740.60917813  energy(sigma->0) =     -740.60917825
```

It started from the perfect crystal's positions, with the bonds round one or two ions bent to hold the extra charge, slightly shaken. In 14 steps F fell by 1.08 eV, E0 ended at −740.6092 eV, and the largest force ended at 0.080 eV/Å. The cell's moment is 2.00 μB. The relaxation and the second sampling of k took 52 min of wall time on 16 CPU cores.

Its atoms are O 1 to 9, F 10 to 64, Mg 65 to 84 and Zn 85 to 100. These are the relaxed atoms nearest to the defect, and any others that moved far or hold much spin, with the moments that VASP found in their spheres.

| Atom | From the defect (Å) | Offset x, y, z (Å) | Moved (Å) | Moment (μB) |
|---|---|---|---|---|
| O9 (the defect's) | 0.00 | 0.00 0.00 0.00 | 0.08 | 0.75 |
| Zn100 | 1.92 | 1.22 0.00 −1.49 | 0.09 | 0.04 |
| Zn85 | 2.04 | −0.76 −1.52 1.13 | 0.02 | 0.01 |
| Zn89 | 2.05 | −0.78 1.53 1.12 | 0.05 | 0.01 |
| F40 | 2.71 | −2.22 −1.53 −0.24 | 0.06 | 0.01 |
| F30 | 2.72 | −1.58 0.00 2.22 | 0.06 | 0.00 |
| F53 | 2.73 | −2.24 1.54 −0.23 | 0.05 | 0.01 |
| O4 | 2.77 | 1.04 1.55 2.05 | 0.03 | 0.09 |
| O2 | 2.78 | 1.05 −1.54 2.06 | 0.03 | 0.10 |
| O7 | 2.81 | 2.80 0.02 −0.30 | 0.04 | 0.12 |
| F57 | 2.86 | −1.52 0.01 −2.43 | 0.10 | 0.01 |
| F39 | 3.09 | −0.01 −3.09 −0.04 | 0.06 | 0.00 |
| F11 | 3.10 | −0.01 3.10 −0.03 | 0.06 | 0.00 |
| Zn86 | 3.11 | 2.57 −1.52 0.84 | 0.03 | 0.02 |

VASP's levels round the last filled one were these, in eV.

```
 spin component 1
 k-point     1 :       0.2720    0.2700    0.4170
  band No.  band energies     occupation
    331      -1.0187      1.00000
    332      -1.0073      1.00000
    333      -0.9275      1.00000
    334      -0.9076      1.00000
    335      -0.8484      1.00000
    336      -0.7761      1.00000
    337       3.2456      0.00000
    338       5.3783      0.00000
    339       5.4472      0.00000
    340       5.4634      0.00000
    341       5.5429      0.00000
    342       6.6246      0.00000
 spin component 2
 k-point     1 :       0.2720    0.2700    0.4170
  band No.  band energies     occupation
    329      -0.9719      1.00000
    330      -0.9162      1.00000
    331      -0.8470      1.00000
    332      -0.8131      1.00000
    333      -0.7495      1.00000
    334      -0.7181      1.00000
    335      -0.5871      0.00000
    336       0.4178      0.00000
    337       3.3246      0.00000
    338       5.4531      0.00000
    339       5.5077      0.00000
    340       5.5285      0.00000
```

The mean potential at the atoms differs from the perfect cell's so that +0.018 eV is added to each, and the perfect cell's highest filled level, −0.081 eV, is taken away. The shares are from VASP's projections on the atoms.

| Spin | Band | Level (eV) | Filling | Atoms spanned | Largest shares |
|---|---|---|---|---|---|
| up | 336 | −0.68 | 1.00 | 20.8 | O3 8%, O6 6%, O8 6% |
| up | 337 | 3.35 | 0.00 | 32 | Zn86 5%, Zn90 5%, Zn92 4% |
| down | 334 | −0.62 | 1.00 | 20.9 | O9 12%, Zn89 6%, O8 6% |
| down | 335 | −0.49 | 0.00 | 21.8 | O7 7%, O2 6%, O8 6% |
| down | 336 | 0.52 | 0.00 | 1.8 | O9 74%, O7 4%, Zn100 3% |
| down | 337 | 3.42 | 0.00 | 32.5 | Zn86 4%, Zn90 4%, Zn92 4% |

The orbital that holds the hole, or part of it, spans 21.8 atoms and lies near the valence band's edge, so the hole has gone to the band. From this start the defect doesn't localise that carrier, so this isn't counted as a charge state of its own. The carrier is taken as free, which leaves out any weaker binding.

##### Charge 0

VASP printed this energy after each step of the relaxation, in eV, and then these last iterations.

```
   1 F= -.74058426E+03 E0= -.74058426E+03  d E =-.373029E-35  mag=     1.0000
   1 F= -.74094127E+03 E0= -.74094127E+03  d E =-.740941E+03  mag=     1.0000
   2 F= -.74097153E+03 E0= -.74097153E+03  d E =-.740972E+03  mag=     1.0000
   3 F= -.74097722E+03 E0= -.74097722E+03  d E =-.740977E+03  mag=     1.0000
   4 F= -.74097905E+03 E0= -.74097905E+03  d E =-.740979E+03  mag=     1.0000
   5 F= -.74052436E+03 E0= -.74052436E+03  d E =-.740524E+03  mag=     1.0000
   6 F= -.74097310E+03 E0= -.74097310E+03  d E =-.740973E+03  mag=     1.0000
   7 F= -.74097489E+03 E0= -.74097489E+03  d E =-.740975E+03  mag=     1.0000
   8 F= -.74035007E+03 E0= -.74035007E+03  d E =-.740350E+03  mag=     1.0000
   9 F= -.74095233E+03 E0= -.74095233E+03  d E =-.740952E+03  mag=     1.0000
  10 F= -.74097711E+03 E0= -.74097711E+03  d E =-.740977E+03  mag=     1.0000
  11 F= -.74097295E+03 E0= -.74097295E+03  d E =-.740973E+03  mag=     1.0000
  12 F= -.74097765E+03 E0= -.74097765E+03  d E =-.740978E+03  mag=     1.0000
   1 F= -.74097792E+03 E0= -.74097792E+03  d E =-.707979E-41  mag=     1.0000

       N       E                     dE             d eps       ncg     rms          rms(c)
DAV:   1    -0.740977921807E+03   -0.74098E+03   -0.28874E-05   696   0.944E-03    0.825E-03
DAV:   2    -0.740977921563E+03    0.24389E-06   -0.32168E-06   696   0.432E-03    0.799E-03
DAV:   3    -0.740977921574E+03   -0.11089E-07   -0.70716E-07   696   0.188E-03
   1 F= -.74097792E+03 E0= -.74097792E+03  d E =-.707979E-41  mag=     1.0000

  free  energy   TOTEN  =      -740.97792157 eV
  energy  without entropy=     -740.97792157  energy(sigma->0) =     -740.97792157
```

It has 1 hole more than the nominal charges would give. It started from PET-MAD's structure, with the bonds round one or two ions bent to hold the extra charge, slightly shaken. In 14 steps F fell by 0.39 eV, E0 ended at −740.9779 eV, and the largest force ended at 0.037 eV/Å. The cell's moment is 1.00 μB. The relaxation and the second sampling of k took 50 min of wall time on 16 CPU cores.

Its atoms are O 1 to 9, F 10 to 64, Mg 65 to 84 and Zn 85 to 100. These are the relaxed atoms nearest to the defect, and any others that moved far or hold much spin, with the moments that VASP found in their spheres.

| Atom | From the defect (Å) | Offset x, y, z (Å) | Moved (Å) | Moment (μB) |
|---|---|---|---|---|
| O9 (the defect's) | 0.00 | 0.00 0.00 0.00 | 0.04 | 0.69 |
| Zn100 | 1.93 | 1.32 0.01 −1.42 | 0.09 | 0.01 |
| Zn89 | 2.03 | −0.67 1.53 1.15 | 0.02 | 0.00 |
| Zn85 | 2.03 | −0.67 −1.52 1.16 | 0.03 | 0.00 |
| F53 | 2.69 | −2.20 1.53 −0.19 | 0.03 | 0.01 |
| F40 | 2.70 | −2.20 −1.55 −0.19 | 0.03 | 0.01 |
| F30 | 2.72 | −1.55 0.00 2.23 | 0.04 | 0.00 |
| O2 | 2.81 | 1.11 −1.52 2.09 | 0.04 | 0.03 |
| O4 | 2.83 | 1.11 1.55 2.08 | 0.02 | 0.03 |
| F57 | 2.86 | −1.50 0.00 −2.44 | 0.03 | 0.01 |
| O7 | 2.91 | 2.90 0.01 −0.24 | 0.02 | 0.02 |
| F39 | 3.10 | 0.02 −3.10 −0.03 | 0.01 | 0.00 |
| F11 | 3.11 | 0.02 3.11 −0.04 | 0.03 | 0.00 |
| Zn86 | 3.19 | 2.65 −1.54 0.88 | 0.02 | 0.00 |

VASP's levels round the last filled one were these, in eV.

```
 spin component 1
 k-point     1 :       0.2720    0.2700    0.4170
  band No.  band energies     occupation
    331      -0.5560      1.00000
    332      -0.5394      1.00000
    333      -0.4344      1.00000
    334      -0.3623      1.00000
    335      -0.3453      1.00000
    336      -0.1051      1.00000
    337       3.5967      0.00000
    338       5.6566      0.00000
    339       5.7678      0.00000
    340       5.8013      0.00000
    341       5.9032      0.00000
    342       6.7556      0.00000
 spin component 2
 k-point     1 :       0.2720    0.2700    0.4170
  band No.  band energies     occupation
    330      -0.5423      1.00000
    331      -0.4682      1.00000
    332      -0.3745      1.00000
    333      -0.2912      1.00000
    334      -0.2778      1.00000
    335      -0.1019      1.00000
    336       0.8573      0.00000
    337       3.6335      0.00000
    338       5.6769      0.00000
    339       5.8065      0.00000
    340       5.8226      0.00000
    341       5.9341      0.00000
```

The mean potential at the atoms differs from the perfect cell's so that −0.009 eV is added to each, and the perfect cell's highest filled level, −0.081 eV, is taken away. The shares are from VASP's projections on the atoms.

| Spin | Band | Level (eV) | Filling | Atoms spanned | Largest shares |
|---|---|---|---|---|---|
| up | 336 | −0.03 | 1.00 | 18.3 | O3 7%, O6 7%, O8 7% |
| up | 337 | 3.67 | 0.00 | 32.9 | Zn88 4%, Zn86 4%, Zn92 4% |
| down | 335 | −0.03 | 1.00 | 19.4 | O6 7%, O7 7%, O8 7% |
| down | 336 | 0.93 | 0.00 | 1.9 | O9 72%, O2 4%, Zn100 4% |

E_defect − E_perfect = −740.9779 − (−741.3311) = 0.353 eV.

With the second sampling of k the same atoms gave this.

```
   1 F= -.74096247E+03 E0= -.74096247E+03  d E =-.364875E-28  mag=     1.0000
```

There the difference is −740.9625 − (−741.3143) = 0.352 eV. The error bar is √(0.001² + 0.007²), which is rounded to 0.01 eV.

Against the pure elements, with E_F = 0, E_f = 0.353 − (−5.676) + (−2.857) = 3.17 ± 0.01 eV. It becomes 3.17 − (0.03) + (−2.14) = 1.01 eV when F-rich and 3.17 − (−3.37) + (−3.84) = 2.71 eV when F-poor.

##### Charge −1

VASP printed this energy after each step of the relaxation, in eV, and then these last iterations.

```
   1 F= -.73882706E+03 E0= -.73882706E+03  d E =-.162263E-22
   1 F= -.74004457E+03 E0= -.74004457E+03  d E =-.740045E+03
   2 F= -.74012815E+03 E0= -.74012815E+03  d E =-.740128E+03
   3 F= -.74013994E+03 E0= -.74013994E+03  d E =-.740140E+03
   4 F= -.74014652E+03 E0= -.74014652E+03  d E =-.740147E+03
   5 F= -.74014623E+03 E0= -.74014623E+03  d E =-.740146E+03
   6 F= -.74014757E+03 E0= -.74014757E+03  d E =-.740148E+03
   7 F= -.74014801E+03 E0= -.74014801E+03  d E =-.740148E+03
   1 F= -.74014465E+03 E0= -.74014465E+03  d E =-.753600E-38

       N       E                     dE             d eps       ncg     rms          rms(c)
...
DAV:   8    -0.740146191761E+03    0.53022E-03   -0.25268E-03   976   0.443E-01    0.104E-01
DAV:   9    -0.740144763961E+03    0.14278E-02   -0.27464E-03   752   0.997E-01    0.746E-02
DAV:  10    -0.740144865603E+03   -0.10164E-03   -0.56891E-03  1056   0.564E-01    0.128E-01
DAV:  11    -0.740144959532E+03   -0.93929E-04   -0.27574E-03   712   0.174E-01    0.125E-01
DAV:  12    -0.740144698831E+03    0.26070E-03   -0.92097E-04   568   0.109E-01    0.617E-02
DAV:  13    -0.740144653487E+03    0.45343E-04   -0.63533E-04   496   0.153E-01
   1 F= -.74014465E+03 E0= -.74014465E+03  d E =-.753600E-38

  free  energy   TOTEN  =      -740.14465349 eV
  energy  without entropy=     -740.14465349  energy(sigma->0) =     -740.14465349
```

At this charge every ion could keep its nominal one. It started from the perfect crystal's positions, slightly shaken. In 9 steps F fell by 1.32 eV, E0 ended at −740.1446 eV, and the largest force ended at 0.045 eV/Å. Its electrons are even in number, and this run had no unpaired spins. The relaxation and the second sampling of k took 15 min of wall time on 16 CPU cores.

Its atoms are O 1 to 9, F 10 to 64, Mg 65 to 84 and Zn 85 to 100. These are the relaxed atoms nearest to the defect, and any others that moved far.

| Atom | From the defect (Å) | Offset x, y, z (Å) | Moved (Å) |
|---|---|---|---|
| O9 (the defect's) | 0.00 | 0.00 0.00 0.00 | 0.09 |
| Zn100 | 1.85 | 1.22 0.00 −1.39 | 0.22 |
| Zn85 | 1.91 | −0.59 −1.46 1.07 | 0.11 |
| Zn89 | 1.91 | −0.61 1.46 1.06 | 0.13 |
| F30 | 2.73 | −1.55 0.00 2.25 | 0.10 |
| F40 | 2.77 | −2.26 −1.59 −0.20 | 0.10 |
| F53 | 2.78 | −2.26 1.59 −0.20 | 0.09 |
| O2 | 2.89 | 1.16 −1.57 2.13 | 0.11 |
| O4 | 2.89 | 1.14 1.58 2.13 | 0.10 |
| O7 | 2.97 | 2.95 0.03 −0.29 | 0.04 |
| F57 | 2.97 | −1.55 0.00 −2.53 | 0.06 |
| F11 | 3.12 | 0.02 3.12 −0.07 | 0.02 |
| Zn86 | 3.12 | 2.62 −1.48 0.85 | 0.05 |
| F39 | 3.13 | 0.02 −3.12 −0.05 | 0.06 |

VASP's levels round the last filled one were these, in eV.

```
 k-point     1 :       0.2720    0.2700    0.4170
  band No.  band energies     occupation
    331      -0.0887      2.00000
    332       0.0013      2.00000
    333       0.2259      2.00000
    334       0.6347      2.00000
    335       0.7959      2.00000
    336       1.0809      2.00000
    337       3.9312      0.00000
    338       5.8099      0.00000
    339       6.0464      0.00000
    340       6.1410      0.00000
    341       6.2166      0.00000
    342       6.6178      0.00000
```

The mean potential at the atoms differs from the perfect cell's so that +0.004 eV is added to each, and the perfect cell's highest filled level, −0.081 eV, is taken away. The shares are from VASP's projections on the atoms.

| Band | Level (eV) | Filling | Atoms spanned | Largest shares |
|---|---|---|---|---|
| 333 | 0.31 | 1.00 | 18.6 | O4 8%, O2 7%, Zn92 6% |
| 334 | 0.72 | 1.00 | 6.8 | O9 30%, Zn100 18%, Zn89 9% |
| 335 | 0.88 | 1.00 | 5.4 | O9 36%, Zn85 15%, Zn89 14% |
| 336 | 1.17 | 1.00 | 2.4 | O9 64%, Zn100 6%, Zn85 4% |
| 337 | 4.02 | 0.00 | 33.2 | Zn98 4%, Zn94 4%, Zn86 4% |

VASP's potentials at the atoms were these, in eV.

```
       1 -77.0987       2 -76.8578       3 -77.1338       4 -76.8680       5 -77.1185
       6 -76.9541       7 -76.8766       8 -76.9498       9 -75.2932      10 -82.2967
      11 -82.2526      12 -82.0785      13 -82.5186      14 -82.5857      15 -82.5075
      16 -82.1529      17 -82.2710      18 -82.6135      19 -82.0798      20 -81.9215
      21 -82.2741      22 -82.4798      23 -82.5811      24 -82.3157      25 -82.2930
      26 -82.0792      27 -82.5204      28 -82.5855      29 -82.5153      30 -81.7805
      31 -82.3201      32 -82.6078      33 -82.1001      34 -81.9611      35 -82.2751
      36 -82.4565      37 -82.5836      38 -82.3561      39 -82.2608      40 -81.8447
      41 -82.5268      42 -82.5881      43 -82.5118      44 -82.1608      45 -82.2697
      46 -82.6010      47 -82.0307      48 -81.9390      49 -82.1822      50 -82.4794
      51 -82.5876      52 -82.3691      53 -81.8824      54 -82.5249      55 -82.5857
      56 -82.5093      57 -82.3342      58 -82.3630      59 -82.6073      60 -82.0463
      61 -81.9871      62 -82.1848      63 -82.4779      64 -82.5899      65 -41.7004
      66 -41.8628      67 -41.4133      68 -41.8478      69 -41.5979      70 -41.7043
      71 -41.8620      72 -41.3594      73 -41.8553      74 -41.6031      75 -41.6731
      76 -41.8614      77 -41.4101      78 -41.8500      79 -41.5958      80 -41.6733
      81 -41.8637      82 -41.4473      83 -41.8557      84 -41.5897      85 -40.8410
      86 -41.5235      87 -41.5095      88 -41.4524      89 -40.8390      90 -41.5270
      91 -41.5167      92 -41.4651      93 -41.4182      94 -41.5599      95 -41.5120
      96 -41.4569      97 -41.4258      98 -41.5679      99 -41.4446     100 -40.9125
```

The point-charge model gives +0.213 eV for the images. Beyond 3.87 Å the 79 far atoms' potentials differ from the model's by −0.032 V, with a scatter of 0.092 V. So E_corr = 0.213 − (−1)(−0.032) = +0.181 eV.

E_defect − E_perfect = −740.1446 − (−741.3311) = 1.186 eV.

With the second sampling of k the same atoms gave this.

```
   1 F= -.74012846E+03 E0= -.74012846E+03  d E =-.597320E-38
```

There the difference is −740.1285 − (−741.3143) = 1.186 eV. The error bar is √(0.001² + 0.092² + 0.004²), which is rounded to 0.09 eV.

Against the pure elements, with E_F = 0, E_f = 1.186 + (0.181) − (−5.676) + (−2.857) + (−1)(−0.648) = 4.83 ± 0.09 eV. It becomes 4.83 − (0.03) + (−2.14) = 2.67 eV when F-rich and 4.83 − (−3.37) + (−3.84) = 4.37 eV when F-poor.

##### Its transition levels

Its lowest states cross where E_F = (4.83 − (3.17))/1 = 1.66 eV, from 0 to −1.

#### The F vacancy, on site F10

##### Charge +1

VASP printed this energy after each step of the relaxation, in eV, and then these last iterations.

```
   1 F= -.73457041E+03 E0= -.73457041E+03  d E =-.213140E-37
   1 F= -.73582328E+03 E0= -.73582328E+03  d E =-.735823E+03
   2 F= -.73589804E+03 E0= -.73589804E+03  d E =-.735898E+03
   3 F= -.73596119E+03 E0= -.73596119E+03  d E =-.735961E+03
   4 F= -.73594499E+03 E0= -.73594499E+03  d E =-.735945E+03
   5 F= -.73594910E+03 E0= -.73594910E+03  d E =-.735949E+03
   6 F= -.73595238E+03 E0= -.73595238E+03  d E =-.735952E+03
   7 F= -.73595101E+03 E0= -.73595101E+03  d E =-.735951E+03
   8 F= -.73595857E+03 E0= -.73595857E+03  d E =-.735959E+03
   9 F= -.73595959E+03 E0= -.73595959E+03  d E =-.735960E+03
   1 F= -.73596006E+03 E0= -.73596006E+03  d E =-.322309E-30

       N       E                     dE             d eps       ncg     rms          rms(c)
...
DAV:   8    -0.735960990177E+03    0.92935E-03   -0.11554E-02   984   0.450E-01    0.989E-02
DAV:   9    -0.735960502352E+03    0.48782E-03   -0.32537E-04   440   0.405E-01    0.919E-02
DAV:  10    -0.735959764285E+03    0.73807E-03   -0.64589E-04   488   0.647E-01    0.778E-02
DAV:  11    -0.735959822816E+03   -0.58531E-04   -0.39332E-03   928   0.355E-01    0.711E-02
DAV:  12    -0.735960046692E+03   -0.22388E-03   -0.26958E-03   672   0.156E-01    0.582E-02
DAV:  13    -0.735960058023E+03   -0.11331E-04   -0.57018E-05   368   0.406E-02
   1 F= -.73596006E+03 E0= -.73596006E+03  d E =-.322309E-30

  free  energy   TOTEN  =      -735.96005802 eV
  energy  without entropy=     -735.96005802  energy(sigma->0) =     -735.96005802
```

At this charge every ion could keep its nominal one. It started from the perfect crystal's positions, slightly shaken. In 11 steps F fell by 1.39 eV, E0 ended at −735.9601 eV, and the largest force ended at 0.022 eV/Å. Its electrons are even in number, and this run had no unpaired spins. The relaxation and the second sampling of k took 15 min of wall time on 16 CPU cores.

Its atoms are O 1 to 8, F 9 to 63, Mg 64 to 83 and Zn 84 to 99. These are the relaxed atoms nearest to the defect, and any others that moved far.

| Atom | From the defect (Å) | Offset x, y, z (Å) | Moved (Å) |
|---|---|---|---|
| Mg83 | 2.22 | 1.98 −0.01 −1.01 | 0.25 |
| Zn86 | 2.27 | −1.08 1.65 −1.12 | 0.24 |
| Zn98 | 2.29 | −1.08 −1.68 −1.12 | 0.25 |
| F19 | 2.30 | 0.78 1.37 −1.68 | 0.31 |
| F60 | 2.32 | 0.78 −1.39 −1.68 | 0.29 |
| F51 | 2.69 | −1.55 −0.01 −2.20 | 0.03 |
| F23 | 2.78 | −1.52 −0.01 2.33 | 0.15 |
| F14 | 2.99 | 2.57 1.54 0.02 | 0.06 |
| F56 | 3.00 | 2.56 −1.56 0.02 | 0.06 |
| F18 | 3.08 | −0.05 3.08 −0.04 | 0.07 |
| F46 | 3.10 | −0.05 −3.10 −0.04 | 0.07 |
| O1 | 3.13 | −2.73 1.53 −0.12 | 0.07 |
| O7 | 3.13 | −2.72 −1.55 −0.12 | 0.06 |
| Zn89 | 3.19 | −3.02 −0.01 1.01 | 0.07 |

VASP's levels round the last filled one were these, in eV.

```
 k-point     1 :       0.2720    0.2700    0.4170
  band No.  band energies     occupation
    327      -0.7387      2.00000
    328      -0.6156      2.00000
    329      -0.5983      2.00000
    330      -0.5090      2.00000
    331      -0.4569      2.00000
    332      -0.2148      2.00000
    333       3.2574      0.00000
    334       4.7433      0.00000
    335       5.4846      0.00000
    336       5.5876      0.00000
    337       5.6778      0.00000
    338       6.1895      0.00000
```

The mean potential at the atoms differs from the perfect cell's so that +0.027 eV is added to each, and the perfect cell's highest filled level, −0.081 eV, is taken away. The shares are from VASP's projections on the atoms.

| Band | Level (eV) | Filling | Atoms spanned | Largest shares |
|---|---|---|---|---|
| 332 | −0.11 | 1.00 | 17.6 | O4 8%, O6 8%, O2 8% |
| 333 | 3.37 | 0.00 | 31.7 | Zn86 5%, Zn98 5%, Zn89 5% |

VASP's potentials at the atoms were these, in eV.

```
       1 -77.6950       2 -77.4422       3 -77.5452       4 -77.4540       5 -77.5485
       6 -77.4465       7 -77.7044       8 -77.4635       9 -82.9338      10 -82.6163
      11 -82.1465      12 -81.9752      13 -82.0431      14 -82.6338      15 -82.4277
      16 -81.9118      17 -82.1869      18 -82.3234      19 -82.7950      20 -82.0088
      21 -81.9078      22 -82.2406      23 -82.7198      24 -82.5567      25 -82.1576
      26 -81.9644      27 -82.0938      28 -82.3413      29 -82.4362      30 -81.9018
      31 -82.1143      32 -82.3366      33 -82.0707      34 -82.0029      35 -81.9301
      36 -82.2715      37 -82.9478      38 -82.5398      39 -82.1455      40 -81.9653
      41 -82.0928      42 -82.3428      43 -82.4443      44 -81.8923      45 -82.1857
      46 -82.3305      47 -82.0603      48 -82.0048      49 -81.9640      50 -82.2430
      51 -83.0505      52 -82.6053      53 -82.1300      54 -81.9771      55 -82.0427
      56 -82.6347      57 -82.4502      58 -81.9106      59 -82.1351      60 -82.7960
      61 -82.0052      62 -81.9301      63 -82.6199      64 -41.1334      65 -41.4088
      66 -41.2584      67 -41.2261      68 -41.7849      69 -41.1388      70 -41.4629
      71 -41.2550      72 -41.2159      73 -41.5299      74 -41.1409      75 -41.4631
      76 -41.2574      77 -41.2261      78 -41.7805      79 -41.1343      80 -41.4106
      81 -41.2603      82 -41.2327      83 -42.0599      84 -41.5567      85 -42.0102
      86 -42.3108      87 -41.8882      88 -41.5598      89 -42.0339      90 -41.7523
      91 -41.8503      92 -41.5620      93 -42.0102      94 -41.7534      95 -41.8491
      96 -41.5616      97 -42.0317      98 -42.3136      99 -41.8918
```

The point-charge model gives +0.213 eV for the images. Beyond 3.87 Å the 81 far atoms' potentials differ from the model's by +0.081 V, with a scatter of 0.095 V. So E_corr = 0.213 − (+1)(0.081) = +0.132 eV.

E_defect − E_perfect = −735.9601 − (−741.3311) = 5.371 eV.

With the second sampling of k the same atoms gave this.

```
   1 F= -.73594493E+03 E0= -.73594493E+03  d E =-.211904E-13
```

There the difference is −735.9449 − (−741.3143) = 5.369 eV. The error bar is √(0.002² + 0.095² + 0.001²), which is rounded to 0.10 eV.

Against the pure elements, with E_F = 0, E_f = 5.371 + (0.132) + (−2.857) + (+1)(−0.648) = 2.00 ± 0.10 eV. It becomes 2.00 + (−2.14) = −0.14 eV when F-rich and 2.00 + (−3.84) = −1.84 eV when F-poor.

##### Charge 0

VASP printed this energy after each step of the relaxation, in eV, and then these last iterations.

```
   1 F= -.73234862E+03 E0= -.73234862E+03  d E =-.185910E-06  mag=     1.0000
   1 F= -.73261259E+03 E0= -.73261259E+03  d E =-.732613E+03  mag=     1.0000
   2 F= -.73263449E+03 E0= -.73263449E+03  d E =-.732634E+03  mag=     1.0000
   3 F= -.73264263E+03 E0= -.73264263E+03  d E =-.732643E+03  mag=     1.0000
   4 F= -.73264436E+03 E0= -.73264436E+03  d E =-.732644E+03  mag=     1.0000
   5 F= -.73264541E+03 E0= -.73264541E+03  d E =-.732645E+03  mag=     1.0000
   6 F= -.73264980E+03 E0= -.73264980E+03  d E =-.732650E+03  mag=     1.0000
   7 F= -.73255933E+03 E0= -.73255933E+03  d E =-.732559E+03  mag=     1.0000
   8 F= -.73264879E+03 E0= -.73264879E+03  d E =-.732649E+03  mag=     1.0000
   9 F= -.73264521E+03 E0= -.73264521E+03  d E =-.732645E+03  mag=     1.0000
  10 F= -.73264855E+03 E0= -.73264855E+03  d E =-.732649E+03  mag=     1.0000
  11 F= -.73242752E+03 E0= -.73242752E+03  d E =-.732428E+03  mag=     1.0000
  12 F= -.73264361E+03 E0= -.73264361E+03  d E =-.732644E+03  mag=     1.0000
   1 F= -.73264510E+03 E0= -.73264510E+03  d E =-.181309E-10  mag=     1.0000

       N       E                     dE             d eps       ncg     rms          rms(c)
DAV:   1    -0.732645102434E+03   -0.73265E+03   -0.45560E-05   792   0.369E-02    0.738E-03
DAV:   2    -0.732645103865E+03   -0.14308E-05   -0.20604E-05   720   0.152E-02    0.524E-03
DAV:   3    -0.732645103935E+03   -0.70329E-07   -0.26391E-06   720   0.475E-03
   1 F= -.73264510E+03 E0= -.73264510E+03  d E =-.181309E-10  mag=     1.0000

  free  energy   TOTEN  =      -732.64510393 eV
  energy  without entropy=     -732.64510393  energy(sigma->0) =     -732.64510393
```

It started from PET-MAD's structure, slightly shaken. In 14 steps F fell by 0.30 eV, E0 ended at −732.6451 eV, and the largest force ended at 0.038 eV/Å. The cell's moment is 1.00 μB. The relaxation and the second sampling of k took 33 min of wall time on 16 CPU cores.

Its atoms are O 1 to 8, F 9 to 63, Mg 64 to 83 and Zn 84 to 99. These are the relaxed atoms nearest to the defect, and any others that moved far or hold much spin, with the moments that VASP found in their spheres.

| Atom | From the defect (Å) | Offset x, y, z (Å) | Moved (Å) | Moment (μB) |
|---|---|---|---|---|
| Mg83 | 2.19 | 1.94 −0.01 −1.02 | 0.21 | 0.00 |
| Zn98 | 2.22 | −1.07 −1.61 −1.08 | 0.18 | 0.04 |
| Zn86 | 2.22 | −1.07 1.61 −1.08 | 0.19 | 0.04 |
| F60 | 2.39 | 0.83 −1.43 −1.73 | 0.22 | 0.01 |
| F19 | 2.39 | 0.83 1.41 −1.74 | 0.23 | 0.01 |
| F51 | 2.72 | −1.51 0.00 −2.26 | 0.10 | 0.01 |
| F23 | 2.77 | −1.47 0.00 2.35 | 0.17 | 0.01 |
| F14 | 3.00 | 2.58 1.53 0.02 | 0.07 | 0.00 |
| F56 | 3.01 | 2.58 −1.55 0.02 | 0.07 | 0.00 |
| F18 | 3.09 | −0.02 3.09 −0.04 | 0.03 | 0.01 |
| F46 | 3.10 | −0.02 −3.10 −0.03 | 0.03 | 0.01 |
| O7 | 3.14 | −2.74 −1.54 −0.10 | 0.04 | 0.02 |
| Zn89 | 3.15 | −2.98 0.01 1.04 | 0.01 | 0.02 |
| O1 | 3.15 | −2.74 1.56 −0.10 | 0.05 | 0.02 |

VASP's levels round the last filled one were these, in eV.

```
 spin component 1
 k-point     1 :       0.2720    0.2700    0.4170
  band No.  band energies     occupation
    328      -0.4015      1.00000
    329      -0.2988      1.00000
    330      -0.2259      1.00000
    331      -0.1669      1.00000
    332       0.0991      1.00000
    333       3.2933      1.00000
    334       4.4758      0.00000
    335       5.6068      0.00000
    336       5.7250      0.00000
    337       5.8186      0.00000
    338       6.2265      0.00000
    339       6.5472      0.00000
 spin component 2
 k-point     1 :       0.2720    0.2700    0.4170
  band No.  band energies     occupation
    327      -0.4364      1.00000
    328      -0.3785      1.00000
    329      -0.2742      1.00000
    330      -0.1895      1.00000
    331      -0.1310      1.00000
    332       0.1425      1.00000
    333       3.4733      0.00000
    334       4.7689      0.00000
    335       5.6818      0.00000
    336       5.8152      0.00000
    337       5.9117      0.00000
    338       6.3189      0.00000
```

The mean potential at the atoms differs from the perfect cell's so that +0.033 eV is added to each, and the perfect cell's highest filled level, −0.081 eV, is taken away. The shares are from VASP's projections on the atoms.

| Spin | Band | Level (eV) | Filling | Atoms spanned | Largest shares |
|---|---|---|---|---|---|
| up | 332 | 0.21 | 1.00 | 17.8 | O4 7%, O6 7%, O8 7% |
| up | 333 | 3.41 | 1.00 | 28.6 | Zn86 8%, Zn98 8%, O7 4% |
| up | 334 | 4.59 | 0.00 | 19.2 | Zn98 13%, Zn86 12%, O7 6% |
| down | 332 | 0.26 | 1.00 | 17.7 | O8 7%, O2 7%, O6 7% |
| down | 333 | 3.59 | 0.00 | 31.6 | Zn86 6%, Zn98 6%, Zn97 4% |

The orbital that holds the electron, or part of it, spans 28.6 atoms and lies near the conduction band's edge, so the electron has gone to the band. From this start the defect doesn't localise that carrier, so this isn't counted as a charge state of its own. The carrier is taken as free, which leaves out any weaker binding.

##### Charge −1

VASP printed this energy after each step of the relaxation, in eV, and then these last iterations.

```
   1 F= -.72870242E+03 E0= -.72870242E+03  d E =-.791421E-27
   1 F= -.72936303E+03 E0= -.72936303E+03  d E =-.729363E+03
   2 F= -.72957658E+03 E0= -.72957658E+03  d E =-.729577E+03
   3 F= -.72954642E+03 E0= -.72954642E+03  d E =-.729546E+03
   4 F= -.72971893E+03 E0= -.72971893E+03  d E =-.729719E+03
   5 F= -.72975682E+03 E0= -.72975682E+03  d E =-.729757E+03
   6 F= -.72978365E+03 E0= -.72978365E+03  d E =-.729784E+03
   7 F= -.72980057E+03 E0= -.72980057E+03  d E =-.729801E+03
   8 F= -.72981414E+03 E0= -.72981414E+03  d E =-.729814E+03
   9 F= -.72982460E+03 E0= -.72982460E+03  d E =-.729825E+03
  10 F= -.72982135E+03 E0= -.72982135E+03  d E =-.729821E+03
  11 F= -.72983148E+03 E0= -.72983148E+03  d E =-.729831E+03
  12 F= -.72983282E+03 E0= -.72983282E+03  d E =-.729833E+03
  13 F= -.72983347E+03 E0= -.72983347E+03  d E =-.729833E+03
   1 F= -.72983449E+03 E0= -.72983449E+03  d E =-.134957E-17
   1 F= -.72978833E+03 E0= -.72978833E+03  d E =-.690411E-26
   1 F= -.72983514E+03 E0= -.72983514E+03  d E =-.367170E-27

       N       E                     dE             d eps       ncg     rms          rms(c)
...
DAV:  13    -0.729844046541E+03    0.83180E-03   -0.95049E-03   736   0.276E-01    0.607E-01
DAV:  14    -0.729839006197E+03    0.50403E-02   -0.59413E-03  1032   0.115E+00    0.428E-01
DAV:  15    -0.729834562767E+03    0.44434E-02   -0.11606E-02   952   0.221E+00    0.264E-01
DAV:  16    -0.729834985961E+03   -0.42319E-03   -0.13507E-02   968   0.462E-01    0.223E-01
DAV:  17    -0.729835118818E+03   -0.13286E-03   -0.29090E-03   720   0.160E-01    0.214E-01
DAV:  18    -0.729835135033E+03   -0.16215E-04   -0.15342E-04   376   0.311E-02
   1 F= -.72983514E+03 E0= -.72983514E+03  d E =-.367170E-27

  free  energy   TOTEN  =      -729.83513503 eV
  energy  without entropy=     -729.83513503  energy(sigma->0) =     -729.83513503
```

It has 2 electrons more than the nominal charges would give. It started from the perfect crystal's positions, slightly shaken. In 17 steps F fell by 1.13 eV, E0 ended at −729.8351 eV, and the largest force ended at 0.038 eV/Å. Its electrons are even in number, and this run had no unpaired spins. The relaxation and the second sampling of k took 13 min of wall time on 16 CPU cores.

Its atoms are O 1 to 8, F 9 to 63, Mg 64 to 83 and Zn 84 to 99. These are the relaxed atoms nearest to the defect, and any others that moved far.

| Atom | From the defect (Å) | Offset x, y, z (Å) | Moved (Å) |
|---|---|---|---|
| Zn98 | 1.53 | −0.79 −1.21 −0.53 | 0.57 |
| Zn86 | 1.54 | −0.79 1.19 −0.56 | 0.56 |
| Mg83 | 2.08 | 1.74 0.00 −1.14 | 0.11 |
| F19 | 2.69 | 0.94 1.54 −2.00 | 0.12 |
| F60 | 2.70 | 0.94 −1.55 −1.99 | 0.12 |
| F51 | 2.79 | −1.74 −0.01 −2.19 | 0.16 |
| F23 | 2.97 | −1.59 −0.01 2.51 | 0.06 |
| F14 | 2.99 | 2.58 1.52 −0.07 | 0.04 |
| F56 | 3.00 | 2.58 −1.53 −0.07 | 0.04 |
| F18 | 3.03 | 0.03 3.03 −0.01 | 0.07 |
| F46 | 3.05 | 0.03 −3.05 0.00 | 0.05 |
| O1 | 3.14 | −2.72 1.56 0.05 | 0.12 |
| O7 | 3.15 | −2.72 −1.58 0.04 | 0.12 |
| Zn89 | 3.19 | −2.99 −0.01 1.11 | 0.07 |

These pairs are much closer than any of their kind in the perfect crystal: Zn–Zn at 2.40 Å.

VASP's levels round the last filled one were these, in eV.

```
 k-point     1 :       0.2720    0.2700    0.4170
  band No.  band energies     occupation
    328      -0.3023      2.00000
    329      -0.1700      2.00000
    330      -0.0837      2.00000
    331      -0.0210      2.00000
    332       0.2337      2.00000
    333       2.1425      2.00000
    334       3.9843      0.00000
    335       5.6990      0.00000
    336       5.8899      0.00000
    337       6.0971      0.00000
    338       6.1419      0.00000
    339       6.5122      0.00000
```

The mean potential at the atoms differs from the perfect cell's so that +0.050 eV is added to each, and the perfect cell's highest filled level, −0.081 eV, is taken away. The shares are from VASP's projections on the atoms.

| Band | Level (eV) | Filling | Atoms spanned | Largest shares |
|---|---|---|---|---|
| 331 | 0.11 | 1.00 | 14.1 | O7 11%, O1 11%, O5 10% |
| 332 | 0.36 | 1.00 | 18 | O1 8%, O7 8%, O5 7% |
| 333 | 2.27 | 1.00 | 6.5 | Zn98 26%, Zn86 26%, F51 6% |
| 334 | 4.11 | 0.00 | 33.7 | Zn91 4%, Zn95 4%, Zn99 4% |

VASP's potentials at the atoms were these, in eV.

```
       1 -76.9053       2 -77.0831       3 -77.0266       4 -77.1685       5 -77.0316
       6 -77.0770       7 -76.8961       8 -77.0237       9 -81.6573      10 -82.4039
      11 -82.4161      12 -82.6392      13 -82.6064      14 -82.3166      15 -82.5499
      16 -82.5789      17 -82.5975      18 -81.7816      19 -81.2403      20 -82.5498
      21 -82.6412      22 -82.4393      23 -82.2369      24 -82.5232      25 -82.3947
      26 -82.6454      27 -82.6047      28 -82.3310      29 -82.5583      30 -82.5913
      31 -82.5995      32 -81.6801      33 -81.7849      34 -82.5579      35 -82.6492
      36 -82.4672      37 -81.6469      38 -82.5221      39 -82.4268      40 -82.6473
      41 -82.6070      42 -82.3243      43 -82.5632      44 -82.5893      45 -82.5972
      46 -81.7696      47 -81.7970      48 -82.5491      49 -82.6585      50 -82.4317
      51 -81.2898      52 -82.4059      53 -82.4680      54 -82.6311      55 -82.6056
      56 -82.3079      57 -82.5394      58 -82.5750      59 -82.5450      60 -81.2227
      61 -82.5586      62 -82.6485      63 -82.5386      64 -41.8986      65 -41.7847
      66 -41.7652      67 -41.9060      68 -41.3312      69 -41.9000      70 -41.7680
      71 -41.7822      72 -41.8883      73 -41.4644      74 -41.8961      75 -41.7685
      76 -41.7800      77 -41.9064      78 -41.3284      79 -41.8984      80 -41.7843
      81 -41.7659      82 -41.9210      83 -41.4066      84 -41.6623      85 -41.3930
      86 -41.2259      87 -41.5896      88 -41.6707      89 -41.5187      90 -41.2727
      91 -41.6180      92 -41.6627      93 -41.3792      94 -41.2673      95 -41.6197
      96 -41.6404      97 -41.3150      98 -41.2253      99 -41.5881
```

The point-charge model gives +0.213 eV for the images. Beyond 3.87 Å the 80 far atoms' potentials differ from the model's by −0.028 V, with a scatter of 0.245 V. So E_corr = 0.213 − (−1)(−0.028) = +0.185 eV.

E_defect − E_perfect = −729.8351 − (−741.3311) = 11.496 eV.

With the second sampling of k the same atoms gave this.

```
   1 F= -.72981367E+03 E0= -.72981367E+03  d E =-.129633E-40
```

There the difference is −729.8137 − (−741.3143) = 11.501 eV. The error bar is √(0.005² + 0.245² + 0.001²), which is rounded to 0.25 eV.

Against the pure elements, with E_F = 0, E_f = 11.496 + (0.185) + (−2.857) + (−1)(−0.648) = 9.47 ± 0.25 eV. It becomes 9.47 + (−2.14) = 7.33 eV when F-rich and 9.47 + (−3.84) = 5.63 eV when F-poor.

##### Its transition levels

Its lowest states cross where E_F = (9.47 − (2.00))/2 = 3.74 eV, from +1 to −1.

#### The F interstitial, from void 4

##### Charge 0, started as an atom caged in void 2

VASP printed this energy after each step of the relaxation, in eV, and then these last iterations.

```
   1 F= -.74171899E+03 E0= -.74171899E+03  d E =-.147560E-27  mag=     1.0000
   1 F= -.74312024E+03 E0= -.74312024E+03  d E =-.743120E+03  mag=     1.0000
   2 F= -.74349981E+03 E0= -.74349981E+03  d E =-.743500E+03  mag=     1.0000
   3 F= -.74370380E+03 E0= -.74370380E+03  d E =-.743704E+03  mag=     1.0000
   4 F= -.74378704E+03 E0= -.74378704E+03  d E =-.743787E+03  mag=     1.0000
   5 F= -.74384206E+03 E0= -.74384206E+03  d E =-.743842E+03  mag=     1.0000
   6 F= -.74388866E+03 E0= -.74388866E+03  d E =-.743889E+03  mag=     1.0000
   7 F= -.74390518E+03 E0= -.74390518E+03  d E =-.743905E+03  mag=     1.0000
   8 F= -.74392618E+03 E0= -.74392618E+03  d E =-.743926E+03  mag=     1.0000
   9 F= -.74395358E+03 E0= -.74395358E+03  d E =-.743954E+03  mag=     1.0000
  10 F= -.74401924E+03 E0= -.74401924E+03  d E =-.744019E+03  mag=     1.0000
  11 F= -.74403693E+03 E0= -.74403693E+03  d E =-.744037E+03  mag=     1.0000
  12 F= -.74409876E+03 E0= -.74409876E+03  d E =-.744099E+03  mag=     1.0000
  13 F= -.74415110E+03 E0= -.74415110E+03  d E =-.744151E+03  mag=     1.0000
  14 F= -.74418973E+03 E0= -.74418973E+03  d E =-.744190E+03  mag=     1.0000
  15 F= -.74421201E+03 E0= -.74421201E+03  d E =-.744212E+03  mag=     1.0000
  16 F= -.74422451E+03 E0= -.74422451E+03  d E =-.744225E+03  mag=     1.0000
  17 F= -.74422952E+03 E0= -.74422952E+03  d E =-.744230E+03  mag=     1.0000
  18 F= -.74389931E+03 E0= -.74389931E+03  d E =-.743899E+03  mag=     1.0000
  19 F= -.74422902E+03 E0= -.74422902E+03  d E =-.744229E+03  mag=     1.0000
  20 F= -.74422126E+03 E0= -.74422126E+03  d E =-.744221E+03  mag=     1.0000
  21 F= -.74423364E+03 E0= -.74423364E+03  d E =-.744234E+03  mag=     1.0000
  22 F= -.74423680E+03 E0= -.74423680E+03  d E =-.744237E+03  mag=     1.0000
   1 F= -.74423886E+03 E0= -.74423886E+03  d E =-.796842E-16  mag=     1.0000

       N       E                     dE             d eps       ncg     rms          rms(c)
DAV:   1    -0.744238847363E+03   -0.74424E+03   -0.20472E-04   784   0.336E-02    0.234E-02
DAV:   2    -0.744238857429E+03   -0.10066E-04   -0.20015E-05   704   0.124E-02    0.202E-02
DAV:   3    -0.744238860141E+03   -0.27120E-05   -0.45858E-06   704   0.521E-03
   1 F= -.74423886E+03 E0= -.74423886E+03  d E =-.796842E-16  mag=     1.0000

  free  energy   TOTEN  =      -744.23886014 eV
  energy  without entropy=     -744.23886014  energy(sigma->0) =     -744.23886014
```

It has 1 hole more than the nominal charges would give. It started from the perfect crystal's positions, slightly shaken. In 24 steps F fell by 2.52 eV, E0 ended at −744.2389 eV, and the largest force ended at 0.064 eV/Å. The cell's moment is 1.00 μB. The relaxation and the second sampling of k took 50 min of wall time on 16 CPU cores.

Its atoms are O 1 to 8, F 9 to 65, Mg 66 to 85 and Zn 86 to 101. These are the relaxed atoms nearest to the defect, and any others that moved far or hold much spin, with the moments that VASP found in their spheres.

| Atom | From the defect (Å) | Offset x, y, z (Å) | Moved (Å) | Moment (μB) |
|---|---|---|---|---|
| F65 (the defect's) | 0.00 | 0.00 0.00 0.00 |  | 0.07 |
| Zn98 | 1.94 | −0.98 0.00 −1.67 | 0.30 | 0.00 |
| Zn101 | 2.10 | 1.41 −1.51 0.39 | 0.07 | 0.00 |
| Zn89 | 2.10 | 1.42 1.51 0.39 | 0.07 | 0.00 |
| O8 | 2.25 | 2.14 0.00 −0.71 | 1.04 | 0.70 |
| F10 | 2.51 | 0.08 1.63 1.91 | 0.16 | 0.00 |
| F52 | 2.52 | 0.08 −1.64 1.91 | 0.17 | 0.00 |
| F15 | 2.56 | −1.81 1.64 −0.77 | 0.32 | 0.00 |
| F57 | 2.56 | −1.81 −1.64 −0.77 | 0.32 | 0.00 |
| F53 | 2.75 | −2.21 0.00 1.63 | 0.03 | 0.00 |
| Zn90 | 3.03 | −0.71 0.00 2.95 | 0.04 | 0.00 |
| F38 | 3.05 | 0.07 1.44 −2.69 | 0.21 | 0.00 |
| F24 | 3.05 | 0.07 −1.44 −2.69 | 0.21 | 0.00 |
| O2 | 3.30 | 1.06 3.05 −0.67 | 0.09 | 0.00 |
| Zn99 | 4.05 | 3.39 −0.01 −2.22 | 0.80 | 0.01 |
| F51 | 4.42 | 4.39 −0.01 −0.52 | 0.37 | 0.08 |

VASP's levels round the last filled one were these, in eV.

```
 spin component 1
 k-point     1 :       0.2720    0.2700    0.4170
  band No.  band energies     occupation
    335      -0.4827      1.00000
    336      -0.4351      1.00000
    337      -0.3410      1.00000
    338      -0.2937      1.00000
    339      -0.2361      1.00000
    340      -0.0570      1.00000
    341       3.7193      0.00000
    342       5.6198      0.00000
    343       5.8341      0.00000
    344       5.8663      0.00000
    345       6.2331      0.00000
    346       6.8164      0.00000
 spin component 2
 k-point     1 :       0.2720    0.2700    0.4170
  band No.  band energies     occupation
    334      -0.4672      1.00000
    335      -0.3655      1.00000
    336      -0.3372      1.00000
    337      -0.2695      1.00000
    338      -0.1164      1.00000
    339      -0.0234      1.00000
    340       1.4609      0.00000
    341       3.7445      0.00000
    342       5.6579      0.00000
    343       5.8556      0.00000
    344       5.8759      0.00000
    345       6.2860      0.00000
```

The mean potential at the atoms differs from the perfect cell's so that −0.047 eV is added to each, and the perfect cell's highest filled level, −0.081 eV, is taken away. The shares are from VASP's projections on the atoms.

| Spin | Band | Level (eV) | Filling | Atoms spanned | Largest shares |
|---|---|---|---|---|---|
| up | 340 | −0.02 | 1.00 | 16.8 | O4 10%, O1 7%, O7 7% |
| up | 341 | 3.75 | 0.00 | 32.3 | Zn87 5%, Zn95 5%, Zn93 5% |
| down | 339 | 0.01 | 1.00 | 18 | O8 8%, O5 8%, O3 8% |
| down | 340 | 1.49 | 0.00 | 1.9 | O8 71%, F51 10%, F65 8% |

E_defect − E_perfect = −744.2389 − (−741.3311) = −2.908 eV.

With the second sampling of k the same atoms gave this.

```
   1 F= -.74422305E+03 E0= -.74422305E+03  d E =-.183095E-12  mag=     1.0000
```

There the difference is −744.2230 − (−741.3143) = −2.909 eV. The error bar is √(0.001² + 0.002²), which is rounded to 0.01 eV.

Against the pure elements, with E_F = 0, E_f = −2.908 − (−2.857) = −0.05 ± 0.01 eV. It becomes −0.05 − (−2.14) = 2.09 eV when F-rich and −0.05 − (−3.84) = 3.79 eV when F-poor.

##### Charge 0, another start, started as an atom caged in void 4

VASP printed this energy after each step of the relaxation, in eV, and then these last iterations.

```
   1 F= -.74180969E+03 E0= -.74180969E+03  d E =-.169661E-10  mag=     1.0000
   1 F= -.74358141E+03 E0= -.74358141E+03  d E =-.743581E+03  mag=     1.0000
   2 F= -.74381675E+03 E0= -.74381675E+03  d E =-.743817E+03  mag=     1.0000
   3 F= -.74389930E+03 E0= -.74389930E+03  d E =-.743899E+03  mag=     1.0000
   4 F= -.74394614E+03 E0= -.74394614E+03  d E =-.743946E+03  mag=     1.0000
   5 F= -.74398528E+03 E0= -.74398528E+03  d E =-.743985E+03  mag=     1.0000
   6 F= -.74403475E+03 E0= -.74403475E+03  d E =-.744035E+03  mag=     1.0000
   7 F= -.74407117E+03 E0= -.74407117E+03  d E =-.744071E+03  mag=     1.0000
   8 F= -.74411442E+03 E0= -.74411442E+03  d E =-.744114E+03  mag=     1.0000
   9 F= -.74414352E+03 E0= -.74414352E+03  d E =-.744144E+03  mag=     1.0000
  10 F= -.74411379E+03 E0= -.74411379E+03  d E =-.744114E+03  mag=     1.0000
  11 F= -.74416368E+03 E0= -.74416368E+03  d E =-.744164E+03  mag=     1.0000
  12 F= -.74416863E+03 E0= -.74416863E+03  d E =-.744169E+03  mag=     1.0000
  13 F= -.74416455E+03 E0= -.74416455E+03  d E =-.744165E+03  mag=     1.0000
  14 F= -.74417041E+03 E0= -.74417041E+03  d E =-.744170E+03  mag=     1.0000
  15 F= -.74409578E+03 E0= -.74409578E+03  d E =-.744096E+03  mag=     1.0000
  16 F= -.74417355E+03 E0= -.74417355E+03  d E =-.744174E+03  mag=     1.0000
  17 F= -.74417598E+03 E0= -.74417598E+03  d E =-.744176E+03  mag=     1.0000
  18 F= -.74407608E+03 E0= -.74407608E+03  d E =-.744076E+03  mag=     1.0000
  19 F= -.74417268E+03 E0= -.74417268E+03  d E =-.744173E+03  mag=     1.0000
  20 F= -.74417785E+03 E0= -.74417785E+03  d E =-.744178E+03  mag=     1.0000
  21 F= -.74412608E+03 E0= -.74412608E+03  d E =-.744126E+03  mag=     1.0000
  22 F= -.74417886E+03 E0= -.74417886E+03  d E =-.744179E+03  mag=     1.0000
  23 F= -.74418132E+03 E0= -.74418132E+03  d E =-.744181E+03  mag=     1.0000
  24 F= -.74403190E+03 E0= -.74403190E+03  d E =-.744032E+03  mag=     1.0000
   1 F= -.74418219E+03 E0= -.74418219E+03  d E =-.308107E-11  mag=     1.0000

       N       E                     dE             d eps       ncg     rms          rms(c)
DAV:   1    -0.744182166932E+03   -0.74418E+03   -0.25450E-04   784   0.106E-01    0.300E-02
DAV:   2    -0.744182181519E+03   -0.14587E-04   -0.16349E-04   752   0.400E-02    0.323E-02
DAV:   3    -0.744182186638E+03   -0.51189E-05   -0.19668E-05   752   0.135E-02
   1 F= -.74418219E+03 E0= -.74418219E+03  d E =-.308107E-11  mag=     1.0000

  free  energy   TOTEN  =      -744.18218664 eV
  energy  without entropy=     -744.18218664  energy(sigma->0) =     -744.18218664
```

It started from the perfect crystal's positions, slightly shaken. In 26 steps F fell by 2.37 eV, E0 ended at −744.1822 eV, and the largest force ended at 0.062 eV/Å. The cell's moment is 1.00 μB. The relaxation and the second sampling of k took 61 min of wall time on 16 CPU cores.

Its atoms are O 1 to 8, F 9 to 65, Mg 66 to 85 and Zn 86 to 101. These are the relaxed atoms nearest to the defect, and any others that moved far or hold much spin, with the moments that VASP found in their spheres.

| Atom | From the defect (Å) | Offset x, y, z (Å) | Moved (Å) | Moment (μB) |
|---|---|---|---|---|
| F65 (the defect's) | 0.00 | 0.00 0.00 0.00 |  | 0.03 |
| Zn100 | 1.96 | 1.19 0.03 1.56 | 0.12 | 0.00 |
| Zn95 | 2.07 | −0.82 −1.47 −1.20 | 0.06 | 0.06 |
| Zn99 | 2.07 | −0.78 1.51 −1.18 | 0.06 | 0.05 |
| Zn101 | 2.31 | −2.00 0.02 1.15 | 0.07 | 0.02 |
| F51 | 2.40 | 0.54 2.34 −0.04 | 0.82 | 0.02 |
| F37 | 2.41 | 0.52 −2.35 −0.09 | 0.87 | 0.02 |
| O3 | 2.50 | −0.62 0.02 −2.42 | 0.14 | 0.13 |
| O7 | 2.55 | −0.56 0.03 2.49 | 0.15 | 0.04 |
| O6 | 2.81 | −2.38 −1.51 0.01 | 0.06 | 0.05 |
| O8 | 2.83 | −2.37 1.54 0.00 | 0.05 | 0.05 |
| F61 | 2.99 | 2.95 0.02 0.53 | 0.09 | 0.00 |
| Zn92 | 3.36 | 1.26 0.02 −3.11 | 0.10 | 0.00 |
| F18 | 3.46 | 2.24 −1.49 −2.18 | 0.10 | 0.00 |
| O1 | 3.88 | −0.60 −3.02 −2.35 | 0.10 | 0.11 |
| O5 | 3.91 | −0.59 3.07 −2.34 | 0.08 | 0.10 |

VASP's levels round the last filled one were these, in eV.

```
 spin component 1
 k-point     1 :       0.2720    0.2700    0.4170
  band No.  band energies     occupation
    335      -0.6166      1.00000
    336      -0.5408      1.00000
    337      -0.4530      1.00000
    338      -0.4072      1.00000
    339      -0.3402      1.00000
    340      -0.1814      1.00000
    341       3.8511      0.00000
    342       5.6948      0.00000
    343       5.8777      0.00000
    344       6.0308      0.00000
    345       6.2291      0.00000
    346       6.7994      0.00000
 spin component 2
 k-point     1 :       0.2720    0.2700    0.4170
  band No.  band energies     occupation
    334      -0.5595      1.00000
    335      -0.5417      1.00000
    336      -0.3939      1.00000
    337      -0.3735      1.00000
    338      -0.2936      1.00000
    339      -0.1594      1.00000
    340       0.0418      0.00000
    341       3.8933      0.00000
    342       5.7121      0.00000
    343       5.9171      0.00000
    344       6.0685      0.00000
    345       6.2902      0.00000
```

The mean potential at the atoms differs from the perfect cell's so that −0.028 eV is added to each, and the perfect cell's highest filled level, −0.081 eV, is taken away. The shares are from VASP's projections on the atoms.

| Spin | Band | Level (eV) | Filling | Atoms spanned | Largest shares |
|---|---|---|---|---|---|
| up | 340 | −0.13 | 1.00 | 20.3 | O7 8%, O3 7%, O5 6% |
| up | 341 | 3.90 | 0.00 | 33.4 | Zn87 5%, Zn91 5%, Zn101 4% |
| down | 339 | −0.11 | 1.00 | 19.6 | O7 9%, O5 9%, O1 8% |
| down | 340 | 0.09 | 0.00 | 16.8 | O3 12%, O1 9%, O5 9% |

The orbital that holds the hole, or part of it, spans 16.8 atoms and lies near the valence band's edge, so the hole has gone to the band. Another start for this charge left no carrier in a band, and that one counts as the defect's own state. Its cell's energy is 0.06 eV lower than this.

Another start, from the atoms of charge −1, ended at nearly the same energy, in 55 min of wall time on 16 CPU cores.

```
1 F= -.74417916E+03 E0= -.74417916E+03  d E =-.278939E-12  mag=     1.0000
```

Another start ended at nearly the same energy, in 35 min of wall time on 16 CPU cores.

```
1 F= -.74417349E+03 E0= -.74417349E+03  d E =-.555472E-13  mag=     1.0000
```

##### Charge 0, another start, started as an atom caged in void 1

VASP printed this energy after each step of the relaxation, in eV, and then these last iterations.

```
   1 F= -.74210793E+03 E0= -.74210793E+03  d E =-.246162E-24  mag=     1.0000
   1 F= -.74292733E+03 E0= -.74292733E+03  d E =-.742927E+03  mag=     1.0000
   2 F= -.74326095E+03 E0= -.74326095E+03  d E =-.743261E+03  mag=     1.0000
   3 F= -.74356727E+03 E0= -.74356727E+03  d E =-.743567E+03  mag=     1.0000
   4 F= -.74376422E+03 E0= -.74376422E+03  d E =-.743764E+03  mag=     1.0000
   5 F= -.74384965E+03 E0= -.74384965E+03  d E =-.743850E+03  mag=     1.0000
   6 F= -.74390169E+03 E0= -.74390169E+03  d E =-.743902E+03  mag=     1.0000
   7 F= -.74394342E+03 E0= -.74394342E+03  d E =-.743943E+03  mag=     1.0000
   8 F= -.74397241E+03 E0= -.74397241E+03  d E =-.743972E+03  mag=     1.0000
   9 F= -.74399913E+03 E0= -.74399913E+03  d E =-.743999E+03  mag=     1.0000
  10 F= -.74402002E+03 E0= -.74402002E+03  d E =-.744020E+03  mag=     1.0000
  11 F= -.74404483E+03 E0= -.74404483E+03  d E =-.744045E+03  mag=     1.0000
  12 F= -.74406860E+03 E0= -.74406860E+03  d E =-.744069E+03  mag=     1.0000
  13 F= -.74409035E+03 E0= -.74409035E+03  d E =-.744090E+03  mag=     1.0000
  14 F= -.74410732E+03 E0= -.74410732E+03  d E =-.744107E+03  mag=     1.0000
  15 F= -.74401439E+03 E0= -.74401439E+03  d E =-.744014E+03  mag=     1.0000
  16 F= -.74412032E+03 E0= -.74412032E+03  d E =-.744120E+03  mag=     1.0000
  17 F= -.74412618E+03 E0= -.74412618E+03  d E =-.744126E+03  mag=     1.0000
  18 F= -.74408606E+03 E0= -.74408606E+03  d E =-.744086E+03  mag=     1.0000
  19 F= -.74413186E+03 E0= -.74413186E+03  d E =-.744132E+03  mag=     1.0000
  20 F= -.74412813E+03 E0= -.74412813E+03  d E =-.744128E+03  mag=     1.0000
  21 F= -.74413423E+03 E0= -.74413423E+03  d E =-.744134E+03  mag=     1.0000
  22 F= -.74381505E+03 E0= -.74381505E+03  d E =-.743815E+03  mag=     1.0000
  23 F= -.74413782E+03 E0= -.74413782E+03  d E =-.744138E+03  mag=     1.0000
  24 F= -.74414590E+03 E0= -.74414590E+03  d E =-.744146E+03  mag=     1.0000
  25 F= -.74388121E+03 E0= -.74388121E+03  d E =-.743881E+03  mag=     1.0000
  26 F= -.74414340E+03 E0= -.74414340E+03  d E =-.744143E+03  mag=     1.0000
  27 F= -.74415212E+03 E0= -.74415212E+03  d E =-.744152E+03  mag=     1.0000
  28 F= -.74397062E+03 E0= -.74397062E+03  d E =-.743971E+03  mag=     1.0000
  29 F= -.74415394E+03 E0= -.74415394E+03  d E =-.744154E+03  mag=     1.0000
  30 F= -.74415684E+03 E0= -.74415684E+03  d E =-.744157E+03  mag=     1.0000
  31 F= -.74402089E+03 E0= -.74402089E+03  d E =-.744021E+03  mag=     1.0000
  32 F= -.74415107E+03 E0= -.74415107E+03  d E =-.744151E+03  mag=     1.0000
  33 F= -.74415629E+03 E0= -.74415629E+03  d E =-.744156E+03  mag=     1.0000
  34 F= -.74379766E+03 E0= -.74379766E+03  d E =-.743798E+03  mag=     1.0000
   1 F= -.74415694E+03 E0= -.74415694E+03  d E =-.754453E-17  mag=     1.0000

       N       E                     dE             d eps       ncg     rms          rms(c)
DAV:   1    -0.744156913906E+03   -0.74416E+03   -0.22073E-04   768   0.908E-02    0.273E-02
DAV:   2    -0.744156930253E+03   -0.16347E-04   -0.14674E-04   752   0.391E-02    0.242E-02
DAV:   3    -0.744156936335E+03   -0.60823E-05   -0.18790E-05   752   0.125E-02
   1 F= -.74415694E+03 E0= -.74415694E+03  d E =-.754453E-17  mag=     1.0000

  free  energy   TOTEN  =      -744.15693634 eV
  energy  without entropy=     -744.15693634  energy(sigma->0) =     -744.15693634
```

It started from the perfect crystal's positions, slightly shaken. In 36 steps F fell by 2.05 eV, E0 ended at −744.1569 eV, and the largest force ended at 0.099 eV/Å. The cell's moment is 1.00 μB. The relaxation and the second sampling of k took 83 min of wall time on 16 CPU cores.

Its atoms are O 1 to 8, F 9 to 65, Mg 66 to 85 and Zn 86 to 101. These are the relaxed atoms nearest to the defect, and any others that moved far or hold much spin, with the moments that VASP found in their spheres.

| Atom | From the defect (Å) | Offset x, y, z (Å) | Moved (Å) | Moment (μB) |
|---|---|---|---|---|
| F65 (the defect's) | 0.00 | 0.00 0.00 0.00 |  | 0.02 |
| Zn100 | 1.94 | 0.98 −0.06 1.68 | 0.09 | 0.00 |
| Zn99 | 2.07 | −1.09 1.41 −1.06 | 0.11 | 0.06 |
| Zn95 | 2.08 | −1.02 −1.49 −1.03 | 0.11 | 0.06 |
| F51 | 2.41 | 0.01 2.40 0.21 | 1.00 | 0.03 |
| F37 | 2.41 | 0.13 −2.40 0.22 | 0.83 | 0.03 |
| O3 | 2.49 | −0.89 −0.06 −2.32 | 0.20 | 0.13 |
| Zn101 | 2.62 | −2.26 −0.06 1.32 | 0.07 | 0.01 |
| O7 | 2.70 | −0.78 −0.06 2.59 | 0.10 | 0.02 |
| F61 | 2.85 | 2.76 −0.06 0.67 | 0.05 | 0.00 |
| O8 | 3.01 | −2.63 1.45 0.17 | 0.09 | 0.04 |
| O6 | 3.04 | −2.60 −1.57 0.16 | 0.06 | 0.04 |
| Zn92 | 3.14 | 1.02 −0.05 −2.96 | 0.11 | 0.00 |
| F32 | 3.19 | 2.00 1.45 −2.01 | 0.11 | 0.00 |
| O5 | 3.77 | −0.82 2.97 −2.17 | 0.09 | 0.13 |
| O1 | 3.82 | −0.80 −3.07 −2.14 | 0.11 | 0.13 |

VASP's levels round the last filled one were these, in eV.

```
 spin component 1
 k-point     1 :       0.2720    0.2700    0.4170
  band No.  band energies     occupation
    335      -0.6090      1.00000
    336      -0.5280      1.00000
    337      -0.4558      1.00000
    338      -0.3836      1.00000
    339      -0.3192      1.00000
    340      -0.1567      1.00000
    341       3.8537      0.00000
    342       5.6784      0.00000
    343       5.8438      0.00000
    344       6.0546      0.00000
    345       6.2495      0.00000
    346       6.8024      0.00000
 spin component 2
 k-point     1 :       0.2720    0.2700    0.4170
  band No.  band energies     occupation
    334      -0.5328      1.00000
    335      -0.5181      1.00000
    336      -0.3937      1.00000
    337      -0.3759      1.00000
    338      -0.2483      1.00000
    339      -0.1405      1.00000
    340       0.0961      0.00000
    341       3.8941      0.00000
    342       5.6959      0.00000
    343       5.8812      0.00000
    344       6.0889      0.00000
    345       6.3087      0.00000
```

The mean potential at the atoms differs from the perfect cell's so that −0.028 eV is added to each, and the perfect cell's highest filled level, −0.081 eV, is taken away. The shares are from VASP's projections on the atoms.

| Spin | Band | Level (eV) | Filling | Atoms spanned | Largest shares |
|---|---|---|---|---|---|
| up | 340 | −0.10 | 1.00 | 20 | O7 7%, O8 7%, O6 7% |
| up | 341 | 3.91 | 0.00 | 33.6 | Zn87 5%, Zn91 5%, Zn101 5% |
| down | 339 | −0.09 | 1.00 | 20.6 | O7 9%, O5 7%, O1 7% |
| down | 340 | 0.15 | 0.00 | 15.3 | O1 11%, O3 11%, O5 11% |

The orbital that holds the hole, or part of it, spans 15.3 atoms and lies near the valence band's edge, so the hole has gone to the band. Another start for this charge left no carrier in a band, and that one counts as the defect's own state. Its cell's energy is 0.08 eV lower than this.

##### Charge 0, another start, started as an atom caged in void 3

VASP printed this energy after each step of the relaxation, in eV, and then these last iterations.

```
   1 F= -.74156078E+03 E0= -.74156078E+03  d E =-.211447E-24  mag=     1.0000
   1 F= -.74281105E+03 E0= -.74281105E+03  d E =-.742811E+03  mag=     1.0000
   2 F= -.74301160E+03 E0= -.74301160E+03  d E =-.743012E+03  mag=     1.0000
   3 F= -.74311951E+03 E0= -.74311951E+03  d E =-.743120E+03  mag=     1.0000
   4 F= -.74316306E+03 E0= -.74316306E+03  d E =-.743163E+03  mag=     1.0000
   5 F= -.74318190E+03 E0= -.74318190E+03  d E =-.743182E+03  mag=     1.0000
   6 F= -.74320942E+03 E0= -.74320942E+03  d E =-.743209E+03  mag=     1.0000
   7 F= -.74324047E+03 E0= -.74324047E+03  d E =-.743240E+03  mag=     1.0000
   8 F= -.74328973E+03 E0= -.74328973E+03  d E =-.743290E+03  mag=     1.0000
   9 F= -.74331042E+03 E0= -.74331042E+03  d E =-.743310E+03  mag=     1.0000
  10 F= -.74333296E+03 E0= -.74333296E+03  d E =-.743333E+03  mag=     1.0000
  11 F= -.74333838E+03 E0= -.74333838E+03  d E =-.743338E+03  mag=     1.0000
  12 F= -.74335312E+03 E0= -.74335312E+03  d E =-.743353E+03  mag=     1.0000
  13 F= -.74335643E+03 E0= -.74335643E+03  d E =-.743356E+03  mag=     1.0000
  14 F= -.74306706E+03 E0= -.74306706E+03  d E =-.743067E+03  mag=     1.0000
  15 F= -.74335660E+03 E0= -.74335660E+03  d E =-.743357E+03  mag=     1.0000
  16 F= -.74335504E+03 E0= -.74335504E+03  d E =-.743355E+03  mag=     1.0000
  17 F= -.74336151E+03 E0= -.74336151E+03  d E =-.743362E+03  mag=     1.0000
  18 F= -.74322807E+03 E0= -.74322807E+03  d E =-.743228E+03  mag=     1.0000
  19 F= -.74336598E+03 E0= -.74336598E+03  d E =-.743366E+03  mag=     1.0000
  20 F= -.74335963E+03 E0= -.74335963E+03  d E =-.743360E+03  mag=     1.0000
  21 F= -.74336951E+03 E0= -.74336951E+03  d E =-.743370E+03  mag=     1.0000
  22 F= -.74337178E+03 E0= -.74337178E+03  d E =-.743372E+03  mag=     1.0000
   1 F= -.74337283E+03 E0= -.74337283E+03  d E =-.251518E-31  mag=     1.0000

       N       E                     dE             d eps       ncg     rms          rms(c)
DAV:   1    -0.743372827687E+03   -0.74337E+03   -0.63908E-05   752   0.321E-02    0.856E-03
DAV:   2    -0.743372834159E+03   -0.64721E-05   -0.23229E-05   704   0.154E-02    0.812E-03
DAV:   3    -0.743372833007E+03    0.11526E-05   -0.30485E-06   704   0.449E-03
   1 F= -.74337283E+03 E0= -.74337283E+03  d E =-.251518E-31  mag=     1.0000

  free  energy   TOTEN  =      -743.37283301 eV
  energy  without entropy=     -743.37283301  energy(sigma->0) =     -743.37283301
```

It has 1 hole more than the nominal charges would give. It started from the perfect crystal's positions, slightly shaken. In 24 steps F fell by 1.81 eV, E0 ended at −743.3728 eV, and the largest force ended at 0.046 eV/Å. The cell's moment is 1.00 μB. The relaxation and the second sampling of k took 49 min of wall time on 16 CPU cores.

Its atoms are O 1 to 8, F 9 to 65, Mg 66 to 85 and Zn 86 to 101. These are the relaxed atoms nearest to the defect, and any others that moved far or hold much spin, with the moments that VASP found in their spheres.

| Atom | From the defect (Å) | Offset x, y, z (Å) | Moved (Å) | Moment (μB) |
|---|---|---|---|---|
| F65 (the defect's) | 0.00 | 0.00 0.00 0.00 |  | 0.53 |
| F32 | 1.93 | −1.82 0.04 −0.65 | 0.69 | 0.29 |
| Mg75 | 1.96 | 0.78 0.02 −1.80 | 0.21 | 0.00 |
| F64 | 2.46 | 2.00 0.01 1.44 | 0.05 | 0.03 |
| F28 | 2.51 | 1.65 −1.61 −1.00 | 0.29 | 0.01 |
| F42 | 2.53 | 1.65 1.64 −0.99 | 0.29 | 0.01 |
| F61 | 2.55 | −0.33 −1.57 1.99 | 0.09 | 0.00 |
| F19 | 2.57 | −0.33 1.61 1.98 | 0.10 | 0.00 |
| Mg85 | 2.84 | 0.58 0.02 2.78 | 0.03 | 0.00 |
| F33 | 2.97 | −0.31 −1.43 −2.59 | 0.20 | 0.00 |
| F47 | 2.99 | −0.31 1.47 −2.59 | 0.19 | 0.00 |
| Zn92 | 3.26 | −2.18 −1.56 −1.86 | 0.10 | 0.00 |
| Zn96 | 3.31 | −2.18 1.63 −1.87 | 0.13 | 0.00 |
| Mg82 | 3.31 | 2.88 −1.55 0.51 | 0.08 | 0.00 |

These pairs are much closer than any of their kind in the perfect crystal: F–F at 1.93 Å.

VASP's levels round the last filled one were these, in eV.

```
 spin component 1
 k-point     1 :       0.2720    0.2700    0.4170
  band No.  band energies     occupation
    335      -0.5522      1.00000
    336      -0.4974      1.00000
    337      -0.4020      1.00000
    338      -0.3232      1.00000
    339      -0.2946      1.00000
    340      -0.0380      1.00000
    341       3.6276      0.00000
    342       5.6891      0.00000
    343       5.7673      0.00000
    344       5.8671      0.00000
    345       5.9913      0.00000
    346       6.8113      0.00000
 spin component 2
 k-point     1 :       0.2720    0.2700    0.4170
  band No.  band energies     occupation
    334      -0.5363      1.00000
    335      -0.4704      1.00000
    336      -0.3960      1.00000
    337      -0.3019      1.00000
    338      -0.2821      1.00000
    339      -0.0341      1.00000
    340       0.5258      0.00000
    341       3.6402      0.00000
    342       5.6958      0.00000
    343       5.7715      0.00000
    344       5.8723      0.00000
    345       6.0098      0.00000
```

The mean potential at the atoms differs from the perfect cell's so that −0.043 eV is added to each, and the perfect cell's highest filled level, −0.081 eV, is taken away. The shares are from VASP's projections on the atoms.

| Spin | Band | Level (eV) | Filling | Atoms spanned | Largest shares |
|---|---|---|---|---|---|
| up | 340 | 0.00 | 1.00 | 18 | O1 7%, O7 7%, O4 7% |
| up | 341 | 3.67 | 0.00 | 33 | Zn89 4%, Zn91 4%, Zn101 4% |
| down | 339 | 0.00 | 1.00 | 18.7 | O4 7%, O2 7%, O6 7% |
| down | 340 | 0.56 | 0.00 | 2.6 | F65 54%, F32 29%, O5 3% |

E_defect − E_perfect = −743.3728 − (−741.3311) = −2.042 eV.

With the second sampling of k the same atoms gave this.

```
   1 F= -.74335635E+03 E0= -.74335635E+03  d E =-.691373E-39  mag=     1.0000
```

There the difference is −743.3564 − (−741.3143) = −2.042 eV. The error bar is √(0.000² + 0.001²), which is rounded to 0.01 eV.

Against the pure elements, with E_F = 0, E_f = −2.042 − (−2.857) = 0.81 ± 0.01 eV. It becomes 0.81 − (−2.14) = 2.95 eV when F-rich and 0.81 − (−3.84) = 4.65 eV when F-poor. The first start shown for this charge has a formation energy lower by 0.866 eV, and that one counts.

##### Charge −1

VASP printed this energy after each step of the relaxation, in eV, and then these last iterations.

```
   1 F= -.74366174E+03 E0= -.74366174E+03  d E =-.526101E-23
   1 F= -.74385561E+03 E0= -.74385561E+03  d E =-.743856E+03
   2 F= -.74387634E+03 E0= -.74387634E+03  d E =-.743876E+03
   3 F= -.74388107E+03 E0= -.74388107E+03  d E =-.743881E+03
   4 F= -.74388289E+03 E0= -.74388289E+03  d E =-.743883E+03
   1 F= -.74388417E+03 E0= -.74388417E+03  d E =-.384909E-29

       N       E                     dE             d eps       ncg     rms          rms(c)
...
DAV:   9    -0.743882523504E+03    0.10654E-01   -0.17177E-02  1312   0.265E+00    0.662E-02
DAV:  10    -0.743884518923E+03   -0.19954E-02   -0.43411E-02  1144   0.158E+00    0.269E-01
DAV:  11    -0.743884810939E+03   -0.29202E-03   -0.17765E-02   928   0.628E-01    0.241E-01
DAV:  12    -0.743884371330E+03    0.43961E-03   -0.42766E-03   904   0.211E-01    0.132E-01
DAV:  13    -0.743884356466E+03    0.14865E-04   -0.47562E-03   832   0.247E-01    0.971E-02
DAV:  14    -0.743884172071E+03    0.18439E-03   -0.43181E-04   464   0.286E-01
   1 F= -.74388417E+03 E0= -.74388417E+03  d E =-.384909E-29

  free  energy   TOTEN  =      -743.88417207 eV
  energy  without entropy=     -743.88417207  energy(sigma->0) =     -743.88417207
```

At this charge every ion could keep its nominal one. It started from PET-MAD's structure, slightly shaken. In 6 steps F fell by 0.22 eV, E0 ended at −743.8842 eV, and the largest force ended at 0.029 eV/Å. Its electrons are even in number, and this run had no unpaired spins. The relaxation and the second sampling of k took 11 min of wall time on 16 CPU cores.

Its atoms are O 1 to 8, F 9 to 65, Mg 66 to 85 and Zn 86 to 101. These are the relaxed atoms nearest to the defect, and any others that moved far.

| Atom | From the defect (Å) | Offset x, y, z (Å) | Moved (Å) |
|---|---|---|---|
| F65 (the defect's) | 0.00 | 0.00 0.00 0.00 |  |
| Zn100 | 1.93 | 1.17 0.00 1.54 | 0.16 |
| Zn99 | 2.10 | −0.78 1.51 −1.23 | 0.06 |
| Zn95 | 2.11 | −0.78 −1.50 −1.25 | 0.04 |
| Zn101 | 2.23 | −1.94 0.00 1.10 | 0.12 |
| F37 | 2.40 | 0.64 −2.30 −0.17 | 0.83 |
| F51 | 2.40 | 0.69 2.29 −0.19 | 0.83 |
| O3 | 2.53 | −0.59 0.01 −2.46 | 0.11 |
| O7 | 2.55 | −0.56 0.00 2.48 | 0.20 |
| O6 | 2.81 | −2.37 −1.51 −0.05 | 0.06 |
| O8 | 2.82 | −2.37 1.52 −0.04 | 0.06 |
| F61 | 3.01 | 2.97 0.00 0.46 | 0.06 |
| Zn92 | 3.41 | 1.24 0.00 −3.17 | 0.10 |
| F46 | 3.52 | 2.13 −1.59 2.30 | 0.07 |

VASP's levels round the last filled one were these, in eV.

```
 k-point     1 :       0.2720    0.2700    0.4170
  band No.  band energies     occupation
    335      -0.0636      2.00000
    336       0.0914      2.00000
    337       0.1462      2.00000
    338       0.1712      2.00000
    339       0.3577      2.00000
    340       0.5617      2.00000
    341       4.1769      0.00000
    342       5.8467      0.00000
    343       6.2341      0.00000
    344       6.2954      0.00000
    345       6.5410      0.00000
    346       6.6726      0.00000
```

The mean potential at the atoms differs from the perfect cell's so that −0.057 eV is added to each, and the perfect cell's highest filled level, −0.081 eV, is taken away. The shares are from VASP's projections on the atoms.

| Band | Level (eV) | Filling | Atoms spanned | Largest shares |
|---|---|---|---|---|
| 336 | 0.12 | 1.00 | 24.1 | O7 8%, O1 8%, O5 7% |
| 337 | 0.17 | 1.00 | 19 | O3 14%, O6 7%, O8 6% |
| 338 | 0.20 | 1.00 | 22.3 | O3 7%, O5 7%, O2 6% |
| 339 | 0.38 | 1.00 | 15.9 | O3 10%, O1 10%, O5 10% |
| 340 | 0.59 | 1.00 | 16 | O3 13%, Zn99 9%, O5 9% |
| 341 | 4.20 | 0.00 | 34.2 | Zn89 4%, Zn87 4%, Zn91 4% |

VASP's potentials at the atoms were these, in eV.

```
       1 -76.7667       2 -76.9438       3 -76.5617       4 -76.9434       5 -76.7437
       6 -76.7558       7 -76.7101       8 -76.7625       9 -81.9185      10 -82.3126
      11 -82.2578      12 -82.5789      13 -82.5777      14 -82.3118      15 -82.3409
      16 -82.4414      17 -82.5281      18 -82.0162      19 -81.4994      20 -82.4250
      21 -82.5464      22 -82.4485      23 -81.9196      24 -82.2427      25 -82.2577
      26 -82.5744      27 -82.5295      28 -82.3911      29 -82.3783      30 -82.4569
      31 -82.5309      32 -82.0069      33 -81.4888      34 -82.4305      35 -82.5424
      36 -82.4529      37 -81.0434      38 -82.3178      39 -82.3012      40 -82.5735
      41 -82.5798      42 -82.3156      43 -82.3313      44 -82.4413      45 -82.5607
      46 -82.1795      47 -81.4868      48 -82.4261      49 -82.5408      50 -82.4656
      51 -81.0028      52 -82.2084      53 -82.3047      54 -82.5797      55 -82.6054
      56 -82.3731      57 -82.3520      58 -82.4278      59 -82.5552      60 -82.1755
      61 -81.8017      62 -82.4192      63 -82.5444      64 -82.4662      65 -81.8616
      66 -41.7861      67 -41.7569      68 -41.6286      69 -41.8609      70 -41.2888
      71 -41.7875      72 -41.7662      73 -41.6339      74 -41.8591      75 -41.2848
      76 -41.7825      77 -41.7532      78 -41.6252      79 -41.8479      80 -41.4822
      81 -41.7836      82 -41.7367      83 -41.6166      84 -41.8491      85 -41.4842
      86 -41.4831      87 -41.2702      88 -41.0753      89 -41.3234      90 -41.4827
      91 -41.2727      92 -41.1139      93 -41.3018      94 -41.4312      95 -40.9530
      96 -41.0788      97 -41.3196      98 -41.4330      99 -40.9345     100 -41.5146
     101 -41.2058
```

The point-charge model gives +0.213 eV for the images. Beyond 3.87 Å the 80 far atoms' potentials differ from the model's by −0.093 V, with a scatter of 0.124 V. So E_corr = 0.213 − (−1)(−0.093) = +0.120 eV.

E_defect − E_perfect = −743.8842 − (−741.3311) = −2.553 eV.

With the second sampling of k the same atoms gave this.

```
   1 F= -.74386937E+03 E0= -.74386937E+03  d E =-.406513E-25
```

There the difference is −743.8694 − (−741.3143) = −2.555 eV. The error bar is √(0.002² + 0.124² + 0.002²), which is rounded to 0.13 eV.

Against the pure elements, with E_F = 0, E_f = −2.553 + (0.120) − (−2.857) + (−1)(−0.648) = 1.07 ± 0.13 eV. It becomes 1.07 − (−2.14) = 3.21 eV when F-rich and 1.07 − (−3.84) = 4.91 eV when F-poor.

##### Charge −1, another start, from the atoms of charge 0

VASP printed this energy after each step of the relaxation, in eV, and then these last iterations.

```
   1 F= -.74179814E+03 E0= -.74179814E+03  d E =-.831501E-11
   1 F= -.74305551E+03 E0= -.74305551E+03  d E =-.743056E+03
   2 F= -.74316693E+03 E0= -.74316693E+03  d E =-.743167E+03
   3 F= -.74320052E+03 E0= -.74320052E+03  d E =-.743201E+03
   4 F= -.74325304E+03 E0= -.74325304E+03  d E =-.743253E+03
   5 F= -.74330859E+03 E0= -.74330859E+03  d E =-.743309E+03
   6 F= -.74324485E+03 E0= -.74324485E+03  d E =-.743245E+03
   7 F= -.74336923E+03 E0= -.74336923E+03  d E =-.743369E+03
   8 F= -.74336819E+03 E0= -.74336819E+03  d E =-.743368E+03
   9 F= -.74344376E+03 E0= -.74344376E+03  d E =-.743444E+03
  10 F= -.74345889E+03 E0= -.74345889E+03  d E =-.743459E+03
  11 F= -.74347706E+03 E0= -.74347706E+03  d E =-.743477E+03
  12 F= -.74348361E+03 E0= -.74348361E+03  d E =-.743484E+03
  13 F= -.74349196E+03 E0= -.74349196E+03  d E =-.743492E+03
  14 F= -.74350014E+03 E0= -.74350014E+03  d E =-.743500E+03
  15 F= -.74350828E+03 E0= -.74350828E+03  d E =-.743508E+03
  16 F= -.74351346E+03 E0= -.74351346E+03  d E =-.743513E+03
  17 F= -.74351695E+03 E0= -.74351695E+03  d E =-.743517E+03
  18 F= -.74351797E+03 E0= -.74351797E+03  d E =-.743518E+03
   1 F= -.74351867E+03 E0= -.74351867E+03  d E =-.104220E-30

       N       E                     dE             d eps       ncg     rms          rms(c)
...
DAV:   8    -0.743519165098E+03    0.68421E-05   -0.43105E-03  1008   0.208E-01    0.116E-01
DAV:   9    -0.743518833800E+03    0.33130E-03   -0.66511E-05   392   0.206E-01    0.991E-02
DAV:  10    -0.743517808723E+03    0.10251E-02   -0.47937E-04   488   0.780E-01    0.587E-02
DAV:  11    -0.743518356252E+03   -0.54753E-03   -0.87689E-03  1000   0.451E-01    0.113E-01
DAV:  12    -0.743518629246E+03   -0.27299E-03   -0.45213E-03   712   0.161E-01    0.172E-01
DAV:  13    -0.743518669933E+03   -0.40686E-04   -0.65683E-05   376   0.242E-02
   1 F= -.74351867E+03 E0= -.74351867E+03  d E =-.104220E-30

  free  energy   TOTEN  =      -743.51866993 eV
  energy  without entropy=     -743.51866993  energy(sigma->0) =     -743.51866993
```

At this charge every ion could keep its nominal one. It started from an earlier relaxed structure of charge 0, whose atoms had ended in other places. In 20 steps F fell by 1.72 eV, E0 ended at −743.5187 eV, and the largest force ended at 0.032 eV/Å. Its electrons are even in number, and this run had no unpaired spins. The relaxation and the second sampling of k took 54 min of wall time on 16 CPU cores.

Its atoms are O 1 to 8, F 9 to 65, Mg 66 to 85 and Zn 86 to 101. These are the relaxed atoms nearest to the defect, and any others that moved far.

| Atom | From the defect (Å) | Offset x, y, z (Å) | Moved (Å) |
|---|---|---|---|
| F65 (the defect's) | 0.00 | 0.00 0.00 0.00 |  |
| Zn90 | 2.11 | −0.34 0.00 2.08 | 0.22 |
| Zn89 | 2.17 | 1.64 1.39 −0.31 | 0.16 |
| Zn101 | 2.18 | 1.64 −1.40 −0.30 | 0.15 |
| Zn98 | 2.22 | −0.30 −0.01 −2.20 | 0.19 |
| F10 | 2.32 | 0.49 1.86 1.30 | 0.43 |
| F52 | 2.33 | 0.49 −1.86 1.31 | 0.44 |
| O8 | 2.37 | 1.68 −0.01 −1.67 | 0.38 |
| F53 | 2.42 | −2.14 −0.01 1.13 | 0.27 |
| F15 | 2.54 | −1.45 1.55 −1.40 | 0.20 |
| F57 | 2.55 | −1.45 −1.56 −1.40 | 0.21 |
| Mg68 | 3.18 | −2.79 1.54 0.04 | 0.06 |
| Mg83 | 3.19 | −2.79 −1.55 0.04 | 0.06 |
| O4 | 3.49 | 1.32 0.00 3.23 | 0.04 |
| Zn99 | 4.25 | 3.20 0.00 −2.80 | 0.32 |

VASP's levels round the last filled one were these, in eV.

```
 k-point     1 :       0.2720    0.2700    0.4170
  band No.  band energies     occupation
    335      -0.0818      2.00000
    336      -0.0554      2.00000
    337       0.0445      2.00000
    338       0.1659      2.00000
    339       0.3471      2.00000
    340       0.4879      2.00000
    341       3.9956      0.00000
    342       5.8170      0.00000
    343       6.0968      0.00000
    344       6.1490      0.00000
    345       6.4235      0.00000
    346       6.6676      0.00000
```

The mean potential at the atoms differs from the perfect cell's so that −0.056 eV is added to each, and the perfect cell's highest filled level, −0.081 eV, is taken away. The shares are from VASP's projections on the atoms.

| Band | Level (eV) | Filling | Atoms spanned | Largest shares |
|---|---|---|---|---|
| 338 | 0.19 | 1.00 | 17.2 | O8 15%, O1 6%, O6 6% |
| 339 | 0.37 | 1.00 | 8.2 | O8 28%, Zn99 13%, F65 8% |
| 340 | 0.51 | 1.00 | 11.4 | O8 21%, Zn101 9%, Zn89 9% |
| 341 | 4.02 | 0.00 | 33.5 | Zn91 5%, Zn87 4%, Zn95 4% |

VASP's potentials at the atoms were these, in eV.

```
       1 -76.9276       2 -76.7788       3 -76.9744       4 -77.0432       5 -76.9755
       6 -76.7580       7 -76.9535       8 -76.3175       9 -82.1893      10 -81.8869
      11 -81.9775      12 -82.4439      13 -82.5116      14 -82.4633      15 -82.2927
      16 -82.2028      17 -82.5574      18 -82.0415      19 -81.8118      20 -82.1374
      21 -82.4333      22 -82.5615      23 -82.4512      24 -82.1560      25 -81.6370
      26 -82.4687      27 -82.5369      28 -82.4870      29 -82.0150      30 -82.2873
      31 -82.5608      32 -81.9736      33 -82.0017      34 -82.1146      35 -82.3737
      36 -82.5233      37 -82.1807      38 -82.1687      39 -81.9926      40 -82.4434
      41 -82.5289      42 -82.4929      43 -82.0211      44 -82.2840      45 -82.5605
      46 -82.0413      47 -81.9958      48 -82.1363      49 -82.3758      50 -82.5601
      51 -82.2618      52 -81.9057      53 -81.9972      54 -82.4203      55 -82.5042
      56 -82.4663      57 -82.3043      58 -82.2026      59 -82.5664      60 -81.9628
      61 -81.8206      62 -82.2352      63 -82.4353      64 -82.5385      65 -81.2551
      66 -41.5968      67 -41.8044      68 -41.4330      69 -41.7599      70 -41.5212
      71 -41.6588      72 -41.7901      73 -41.3835      74 -41.7597      75 -41.6103
      76 -41.5950      77 -41.7889      78 -41.3896      79 -41.7873      80 -41.5237
      81 -41.6399      82 -41.7999      83 -41.4354      84 -41.7863      85 -41.4816
      86 -41.2195      87 -41.5016      88 -41.4049      89 -41.2085      90 -41.4818
      91 -41.5468      92 -41.4624      93 -41.4354      94 -41.2141      95 -41.4945
      96 -41.4641      97 -41.4270      98 -41.4213      99 -41.1997     100 -41.4080
     101 -41.2096
```

The point-charge model gives +0.213 eV for the images. Beyond 3.87 Å the 73 far atoms' potentials differ from the model's by −0.112 V, with a scatter of 0.128 V. So E_corr = 0.213 − (−1)(−0.112) = +0.101 eV.

E_defect − E_perfect = −743.5187 − (−741.3311) = −2.188 eV.

With the second sampling of k the same atoms gave this.

```
   1 F= -.74350237E+03 E0= -.74350237E+03  d E =-.934529E-12
```

There the difference is −743.5024 − (−741.3143) = −2.188 eV. The error bar is √(0.001² + 0.128² + 0.001²), which is rounded to 0.13 eV.

Against the pure elements, with E_F = 0, E_f = −2.188 + (0.101) − (−2.857) + (−1)(−0.648) = 1.42 ± 0.13 eV. It becomes 1.42 − (−2.14) = 3.55 eV when F-rich and 1.42 − (−3.84) = 5.25 eV when F-poor. The first start shown for this charge has a formation energy lower by 0.346 eV, and that one counts.

##### Its transition levels

Its lowest states cross where E_F = (1.07 − (−0.05))/1 = 1.12 eV, from 0 to −1. This leaves out charge +1, for which no run reached a usable energy, and which could add a level or replace one.

#### The F-on-O antisite, on site O2

##### Charge +1

VASP printed this energy after each step of the relaxation, in eV, and then these last iterations.

```
   1 F= -.73914459E+03 E0= -.73914459E+03  d E =-.381618E-23
   1 F= -.74045315E+03 E0= -.74045315E+03  d E =-.740453E+03
   2 F= -.74053406E+03 E0= -.74053406E+03  d E =-.740534E+03
   3 F= -.74055800E+03 E0= -.74055800E+03  d E =-.740558E+03
   4 F= -.74057200E+03 E0= -.74057200E+03  d E =-.740572E+03
   5 F= -.74058356E+03 E0= -.74058356E+03  d E =-.740584E+03
   6 F= -.74059157E+03 E0= -.74059157E+03  d E =-.740592E+03
   7 F= -.74059708E+03 E0= -.74059708E+03  d E =-.740597E+03
   8 F= -.74060309E+03 E0= -.74060309E+03  d E =-.740603E+03
   9 F= -.74060863E+03 E0= -.74060863E+03  d E =-.740609E+03
  10 F= -.74061201E+03 E0= -.74061201E+03  d E =-.740612E+03
  11 F= -.74061617E+03 E0= -.74061617E+03  d E =-.740616E+03
  12 F= -.74061995E+03 E0= -.74061995E+03  d E =-.740620E+03
  13 F= -.74062243E+03 E0= -.74062243E+03  d E =-.740622E+03
  14 F= -.74063803E+03 E0= -.74063803E+03  d E =-.740638E+03
  15 F= -.74065770E+03 E0= -.74065770E+03  d E =-.740658E+03
  16 F= -.74066349E+03 E0= -.74066349E+03  d E =-.740663E+03
  17 F= -.74066574E+03 E0= -.74066574E+03  d E =-.740666E+03
  18 F= -.74066755E+03 E0= -.74066755E+03  d E =-.740668E+03
  19 F= -.74066878E+03 E0= -.74066878E+03  d E =-.740669E+03
   1 F= -.74066968E+03 E0= -.74066968E+03  d E =-.847780E-20
   1 F= -.74056691E+03 E0= -.74056691E+03  d E =-.138620E-15
   1 F= -.74066897E+03 E0= -.74066897E+03  d E =-.172369E-21

       N       E                     dE             d eps       ncg     rms          rms(c)
...
DAV:  12    -0.740670993578E+03    0.14556E-02   -0.88587E-03  1080   0.742E-01    0.182E-01
DAV:  13    -0.740670347281E+03    0.64630E-03   -0.87053E-03  1088   0.125E+00    0.301E-01
DAV:  14    -0.740668608181E+03    0.17391E-02   -0.66284E-03  1072   0.626E-01    0.202E-01
DAV:  15    -0.740669327358E+03   -0.71918E-03   -0.15717E-02   992   0.418E-01    0.148E-01
DAV:  16    -0.740668963846E+03    0.36351E-03   -0.82651E-04   496   0.205E-01    0.102E-01
DAV:  17    -0.740668965682E+03   -0.18358E-05   -0.48537E-04   408   0.229E-01
   1 F= -.74066897E+03 E0= -.74066897E+03  d E =-.172369E-21

  free  energy   TOTEN  =      -740.66896568 eV
  energy  without entropy=     -740.66896568  energy(sigma->0) =     -740.66896568
```

At this charge every ion could keep its nominal one. It started from the perfect crystal's positions, slightly shaken. In 23 steps F fell by 1.52 eV, E0 ended at −740.6690 eV, and the largest force ended at 0.084 eV/Å. Its electrons are even in number, and this run had no unpaired spins. The relaxation and the second sampling of k took 43 min of wall time on 16 CPU cores.

Its atoms are O 1 to 7, F 8 to 64, Mg 65 to 84 and Zn 85 to 100. These are the relaxed atoms nearest to the defect, and any others that moved far.

| Atom | From the defect (Å) | Offset x, y, z (Å) | Moved (Å) |
|---|---|---|---|
| F50 (the defect's) | 0.00 | 0.00 0.00 0.00 | 0.16 |
| Zn88 | 1.98 | 0.37 1.65 1.04 | 0.15 |
| Zn100 | 1.99 | 0.38 −1.65 1.04 | 0.14 |
| Zn97 | 2.16 | −1.86 0.01 −1.08 | 0.15 |
| F23 | 2.77 | −0.95 −1.47 −2.14 | 0.16 |
| F37 | 2.79 | −0.96 1.50 −2.15 | 0.14 |
| F51 | 2.84 | 2.83 −0.01 0.21 | 0.21 |
| Zn98 | 2.92 | 2.42 −0.03 −1.62 | 0.87 |
| F57 | 2.97 | −2.55 −1.52 0.00 | 0.06 |
| F14 | 2.97 | −2.54 1.54 0.00 | 0.05 |
| F52 | 3.03 | −1.02 −1.53 2.41 | 0.04 |
| F9 | 3.05 | −1.01 1.55 2.42 | 0.04 |
| O6 | 3.10 | 0.04 −3.10 −0.12 | 0.03 |
| O2 | 3.10 | 0.05 3.10 −0.13 | 0.03 |

VASP's levels round the last filled one were these, in eV.

```
 k-point     1 :       0.2720    0.2700    0.4170
  band No.  band energies     occupation
    331      -0.9102      2.00000
    332      -0.8707      2.00000
    333      -0.8229      2.00000
    334      -0.7111      2.00000
    335      -0.7023      2.00000
    336      -0.4863      2.00000
    337       3.1662      0.00000
    338       5.1759      0.00000
    339       5.2632      0.00000
    340       5.4059      0.00000
    341       5.5381      0.00000
    342       6.5037      0.00000
```

The mean potential at the atoms differs from the perfect cell's so that +0.002 eV is added to each, and the perfect cell's highest filled level, −0.081 eV, is taken away. The shares are from VASP's projections on the atoms.

| Band | Level (eV) | Filling | Atoms spanned | Largest shares |
|---|---|---|---|---|
| 336 | −0.40 | 1.00 | 15.3 | O4 13%, O1 7%, Zn90 7% |
| 337 | 3.25 | 0.00 | 31.3 | Zn88 5%, Zn100 5%, Zn98 5% |

VASP's potentials at the atoms were these, in eV.

```
       1 -77.7364       2 -77.7463       3 -77.7474       4 -77.6324       5 -77.7345
       6 -77.7476       7 -77.7389       8 -82.9013       9 -82.7899      10 -82.3146
      11 -81.8464      12 -81.8286      13 -82.0525      14 -82.7796      15 -81.9615
      16 -81.8718      17 -82.2154      18 -81.8313      19 -82.1418      20 -81.8848
      21 -81.9729      22 -82.9258      23 -82.9379      24 -82.4662      25 -81.8265
      26 -81.8409      27 -82.0951      28 -82.6554      29 -81.9676      30 -81.8665
      31 -82.6330      32 -82.1623      33 -82.1000      34 -81.8826      35 -81.9334
      36 -82.8719      37 -82.9239      38 -82.3095      39 -81.8410      40 -81.8406
      41 -82.0903      42 -82.6542      43 -81.9647      44 -81.8730      45 -82.2150
      46 -82.1492      47 -82.1420      48 -81.8859      49 -81.9698      50 -83.6286
      51 -83.2253      52 -82.7934      53 -82.3295      54 -81.8684      55 -81.8265
      56 -82.0510      57 -82.7904      58 -81.9622      59 -81.8807      60 -82.2772
      61 -81.8314      62 -82.1006      63 -81.8852      64 -81.9500      65 -41.1400
      66 -41.1136      67 -41.4452      68 -41.0441      69 -41.3306      70 -41.1348
      71 -41.0992      72 -41.4055      73 -41.0486      74 -41.5172      75 -41.1424
      76 -41.0995      77 -41.4076      78 -41.0449      79 -41.3346      80 -41.1505
      81 -41.1134      82 -41.4453      83 -41.0447      84 -41.2386      85 -41.8510
      86 -42.1508      87 -41.7455      88 -42.4492      89 -41.7594      90 -42.0899
      91 -41.9017      92 -42.1084      93 -41.8511      94 -42.1500      95 -41.8935
      96 -42.1062      97 -42.0546      98 -42.4324      99 -41.7442     100 -42.4451
```

The point-charge model gives +0.213 eV for the images. Beyond 3.87 Å the 77 far atoms' potentials differ from the model's by +0.062 V, with a scatter of 0.149 V. So E_corr = 0.213 − (+1)(0.062) = +0.151 eV.

E_defect − E_perfect = −740.6690 − (−741.3311) = 0.662 eV.

With the second sampling of k the same atoms gave this.

```
   1 F= -.74065328E+03 E0= -.74065328E+03  d E =-.248339E-14
```

There the difference is −740.6533 − (−741.3143) = 0.661 eV. The error bar is √(0.001² + 0.149² + 0.002²), which is rounded to 0.15 eV.

Against the pure elements, with E_F = 0, E_f = 0.662 + (0.151) + (−5.676) − (−2.857) + (+1)(−0.648) = −2.65 ± 0.15 eV. It becomes −2.65 + (0.03) − (−2.14) = −0.49 eV when F-rich and −2.65 + (−3.37) − (−3.84) = −2.19 eV when F-poor.

##### Charge 0

VASP printed this energy after each step of the relaxation, in eV, and then these last iterations.

```
   1 F= -.73678670E+03 E0= -.73678670E+03  d E =-.118014E-08  mag=     1.0000
   1 F= -.73737066E+03 E0= -.73737066E+03  d E =-.737371E+03  mag=     1.0000
   2 F= -.73742303E+03 E0= -.73742303E+03  d E =-.737423E+03  mag=     1.0000
   3 F= -.73743353E+03 E0= -.73743353E+03  d E =-.737434E+03  mag=     1.0000
   4 F= -.73743014E+03 E0= -.73743014E+03  d E =-.737430E+03  mag=     1.0000
   5 F= -.73743668E+03 E0= -.73743668E+03  d E =-.737437E+03  mag=     1.0000
   6 F= -.73703267E+03 E0= -.73703267E+03  d E =-.737033E+03  mag=     1.0000
   7 F= -.73743074E+03 E0= -.73743074E+03  d E =-.737431E+03  mag=     1.0000
   8 F= -.73743343E+03 E0= -.73743343E+03  d E =-.737433E+03  mag=     1.0000
   9 F= -.73700863E+03 E0= -.73700863E+03  d E =-.737009E+03  mag=     1.0000
  10 F= -.73743395E+03 E0= -.73743395E+03  d E =-.737434E+03  mag=     1.0000
  11 F= -.73743348E+03 E0= -.73743348E+03  d E =-.737433E+03  mag=     1.0000
  12 F= -.73702415E+03 E0= -.73702415E+03  d E =-.737024E+03  mag=     1.0000
   1 F= -.73743379E+03 E0= -.73743379E+03  d E =-.161609E-06  mag=     1.0000

       N       E                     dE             d eps       ncg     rms          rms(c)
DAV:   1    -0.737433796025E+03   -0.73743E+03   -0.17815E-04   784   0.562E-02    0.189E-02
DAV:   2    -0.737433794787E+03    0.12379E-05   -0.88880E-05   792   0.306E-02    0.217E-02
DAV:   3    -0.737433794104E+03    0.68346E-06   -0.13848E-05   800   0.912E-03
   1 F= -.73743379E+03 E0= -.73743379E+03  d E =-.161609E-06  mag=     1.0000

  free  energy   TOTEN  =      -737.43379410 eV
  energy  without entropy=     -737.43379394  energy(sigma->0) =     -737.43379402
```

It started from PET-MAD's structure, with the bonds round one or two ions bent to hold the extra charge, slightly shaken. In 14 steps F fell by 0.65 eV, E0 ended at −737.4338 eV, and the largest force ended at 0.099 eV/Å. The cell's moment is 1.00 μB. The relaxation and the second sampling of k took 42 min of wall time on 16 CPU cores.

Its atoms are O 1 to 7, F 8 to 64, Mg 65 to 84 and Zn 85 to 100. These are the relaxed atoms nearest to the defect, and any others that moved far or hold much spin, with the moments that VASP found in their spheres.

| Atom | From the defect (Å) | Offset x, y, z (Å) | Moved (Å) | Moment (μB) |
|---|---|---|---|---|
| F50 (the defect's) | 0.00 | 0.00 0.00 0.00 | 0.12 | 0.01 |
| Zn88 | 2.01 | 0.40 1.63 1.10 | 0.15 | 0.03 |
| Zn100 | 2.01 | 0.40 −1.63 1.11 | 0.15 | 0.03 |
| Zn97 | 2.11 | −1.83 0.01 −1.05 | 0.13 | 0.01 |
| Zn98 | 2.77 | 2.33 −0.01 −1.50 | 0.75 | 0.03 |
| F23 | 2.79 | −1.00 −1.49 −2.13 | 0.10 | 0.01 |
| F37 | 2.80 | −1.01 1.50 −2.14 | 0.09 | 0.01 |
| F51 | 2.98 | 2.97 0.00 0.28 | 0.18 | 0.01 |
| F57 | 3.00 | −2.58 −1.52 0.02 | 0.03 | 0.00 |
| F14 | 3.00 | −2.58 1.53 0.02 | 0.02 | 0.00 |
| F52 | 3.07 | −1.06 −1.53 2.44 | 0.04 | 0.01 |
| F9 | 3.07 | −1.05 1.53 2.44 | 0.03 | 0.01 |
| O6 | 3.08 | 0.04 −3.08 −0.06 | 0.05 | 0.03 |
| O2 | 3.09 | 0.04 3.09 −0.07 | 0.04 | 0.03 |

VASP's levels round the last filled one were these, in eV.

```
 spin component 1
 k-point     1 :       0.2720    0.2700    0.4170
  band No.  band energies     occupation
    332      -0.5814      1.00000
    333      -0.5311      1.00000
    334      -0.3783      1.00000
    335      -0.3733      1.00000
    336      -0.1335      1.00000
    337       3.3030      1.00000
    338       5.3223      0.00000
    339       5.3512      0.00000
    340       5.5665      0.00000
    341       5.6765      0.00000
    342       6.6076      0.00000
    343       6.7347      0.00000
 spin component 2
 k-point     1 :       0.2720    0.2700    0.4170
  band No.  band energies     occupation
    331      -0.5637      1.00000
    332      -0.5513      1.00000
    333      -0.5038      1.00000
    334      -0.3467      1.00000
    335      -0.3285      1.00000
    336      -0.0830      1.00000
    337       3.4366      0.00000
    338       5.4260      0.00000
    339       5.4765      0.00000
    340       5.6561      0.00000
    341       5.7933      0.00000
    342       6.6536      0.00000
```

The mean potential at the atoms differs from the perfect cell's so that +0.006 eV is added to each, and the perfect cell's highest filled level, −0.081 eV, is taken away. The shares are from VASP's projections on the atoms.

| Spin | Band | Level (eV) | Filling | Atoms spanned | Largest shares |
|---|---|---|---|---|---|
| up | 337 | 3.39 | 1.00 | 31 | Zn88 5%, Zn100 5%, Zn98 5% |
| up | 338 | 5.41 | 0.00 | 23.2 | Zn98 9%, Zn88 8%, Zn100 7% |
| down | 336 | 0.00 | 1.00 | 14.8 | O4 13%, O1 8%, Zn90 8% |
| down | 337 | 3.52 | 0.00 | 31.5 | Zn100 5%, Zn88 5%, Zn98 5% |

The orbital that holds the electron, or part of it, spans 31 atoms and lies near the conduction band's edge, so the electron has gone to the band. From this start the defect doesn't localise that carrier, so this isn't counted as a charge state of its own. The carrier is taken as free, which leaves out any weaker binding.

##### Its transition levels

Only charge +1 counts as a state of its own, so no level is found.

### Self-trapping

A carrier can trap itself in the perfect crystal, if the ions' relaxation pays for its confinement. To test that, it's added to the perfect supercell and started on one ion of the kind that makes up its band's edge, which needn't be the best site.

#### An added hole

VASP printed this energy after each step of the relaxation, in eV, and then these last iterations.

```
   1 F= -.74018791E+03 E0= -.74018630E+03  d E =-.322645E-02  mag=     0.9926
   1 F= -.74090325E+03 E0= -.74090325E+03  d E =-.740903E+03  mag=     1.0000
   2 F= -.74094078E+03 E0= -.74094078E+03  d E =-.740941E+03  mag=     1.0000
   3 F= -.74094920E+03 E0= -.74094920E+03  d E =-.740949E+03  mag=     1.0000
   4 F= -.74084963E+03 E0= -.74084963E+03  d E =-.740850E+03  mag=     1.0000
   5 F= -.74095198E+03 E0= -.74095198E+03  d E =-.740952E+03  mag=     1.0000
   6 F= -.74095198E+03 E0= -.74095198E+03  d E =-.740952E+03  mag=     1.0000
   7 F= -.74066053E+03 E0= -.74066053E+03  d E =-.740661E+03  mag=     1.0000
   8 F= -.74094034E+03 E0= -.74094034E+03  d E =-.740940E+03  mag=     1.0000
   9 F= -.74094785E+03 E0= -.74094785E+03  d E =-.740948E+03  mag=     1.0000
  10 F= -.74066228E+03 E0= -.74066228E+03  d E =-.740662E+03  mag=     1.0000
  11 F= -.74094297E+03 E0= -.74094297E+03  d E =-.740943E+03  mag=     1.0000
  12 F= -.74094183E+03 E0= -.74094183E+03  d E =-.740942E+03  mag=     1.0000
   1 F= -.74094207E+03 E0= -.74094207E+03  d E =-.646831E-10  mag=     1.0000

       N       E                     dE             d eps       ncg     rms          rms(c)
DAV:   1    -0.740942067781E+03   -0.74094E+03   -0.41986E-06   720   0.289E-02    0.324E-03
DAV:   2    -0.740942069347E+03   -0.15656E-05   -0.10988E-05   696   0.874E-03    0.629E-03
DAV:   3    -0.740942069208E+03    0.13837E-06   -0.18963E-06   696   0.351E-03
   1 F= -.74094207E+03 E0= -.74094207E+03  d E =-.646831E-10  mag=     1.0000

  free  energy   TOTEN  =      -740.94206921 eV
  energy  without entropy=     -740.94206921  energy(sigma->0) =     -740.94206921
```

It started from the perfect crystal's positions, with the bonds round one or two ions bent to hold the extra charge, slightly shaken. In 14 steps F fell by 0.75 eV, E0 ended at −740.9421 eV, and the largest force ended at 0.066 eV/Å. The cell's moment is 1.00 μB. The relaxation and the second sampling of k took 29 min of wall time on 16 CPU cores.

Its atoms are O 1 to 8, F 9 to 64, Mg 65 to 84 and Zn 85 to 100. None ended more than 0.08 Å from its place in the perfect crystal.

VASP's levels round the last filled one were these, in eV.

```
 spin component 1
 k-point     1 :       0.2720    0.2700    0.4170
  band No.  band energies     occupation
    331      -1.1037      1.00000
    332      -1.0733      1.00000
    333      -1.0450      1.00000
    334      -0.9520      1.00000
    335      -0.9337      1.00000
    336      -0.8779      1.00000
    337       3.1030      0.00000
    338       5.2689      0.00000
    339       5.3140      0.00000
    340       5.3568      0.00000
    341       5.3829      0.00000
    342       6.5731      0.00000
 spin component 2
 k-point     1 :       0.2720    0.2700    0.4170
  band No.  band energies     occupation
    330      -1.0825      1.00000
    331      -1.0326      1.00000
    332      -0.9878      1.00000
    333      -0.9354      1.00000
    334      -0.9046      1.00000
    335      -0.8528      1.00000
    336      -0.6785      0.00000
    337       3.1525      0.00000
    338       5.3194      0.00000
    339       5.3663      0.00000
    340       5.3744      0.00000
    341       5.4522      0.00000
```

The mean potential at the atoms differs from the perfect cell's so that +0.033 eV is added to each, and the perfect cell's highest filled level, −0.081 eV, is taken away. The shares are from VASP's projections on the atoms.

| Spin | Band | Level (eV) | Filling | Atoms spanned | Largest shares |
|---|---|---|---|---|---|
| up | 336 | −0.76 | 1.00 | 22 | O1 6%, O3 6%, O5 6% |
| up | 337 | 3.22 | 0.00 | 31.6 | Zn88 4%, Zn86 4%, Zn92 4% |
| down | 335 | −0.74 | 1.00 | 25.6 | Zn87 6%, O1 6%, O5 6% |
| down | 336 | −0.56 | 0.00 | 18.8 | O6 7%, O8 7%, O3 7% |
| down | 337 | 3.27 | 0.00 | 31.6 | Zn86 4%, Zn90 4%, Zn92 4% |

The orbital that holds the hole, or part of it, spans 18.8 atoms and lies near the valence band's edge, so the hole has gone to the band. It didn't trap itself from this one start, though another start might find a trapped state.

#### An added electron

VASP printed this energy after each step of the relaxation, in eV, and then these last iterations.

```
   1 F= -.73674896E+03 E0= -.73674896E+03  d E =-.570717E-05  mag=     0.9999
   1 F= -.73763757E+03 E0= -.73763757E+03  d E =-.737638E+03  mag=     1.0000
   2 F= -.73770849E+03 E0= -.73770849E+03  d E =-.737708E+03  mag=     1.0000
   3 F= -.73771793E+03 E0= -.73771793E+03  d E =-.737718E+03  mag=     1.0000
   4 F= -.73771704E+03 E0= -.73771704E+03  d E =-.737717E+03  mag=     1.0000
   5 F= -.73771996E+03 E0= -.73771996E+03  d E =-.737720E+03  mag=     1.0000
   6 F= -.73746903E+03 E0= -.73746903E+03  d E =-.737469E+03  mag=     1.0000
   7 F= -.73772202E+03 E0= -.73772202E+03  d E =-.737722E+03  mag=     1.0000
   8 F= -.73771553E+03 E0= -.73771553E+03  d E =-.737716E+03  mag=     1.0000
   9 F= -.73772266E+03 E0= -.73772266E+03  d E =-.737723E+03  mag=     1.0000
  10 F= -.73755250E+03 E0= -.73755250E+03  d E =-.737552E+03  mag=     1.0000
  11 F= -.73771627E+03 E0= -.73771627E+03  d E =-.737716E+03  mag=     1.0000
  12 F= -.73771050E+03 E0= -.73771050E+03  d E =-.737711E+03  mag=     1.0000
   1 F= -.73771070E+03 E0= -.73771070E+03  d E =-.641289E-06  mag=     1.0000

       N       E                     dE             d eps       ncg     rms          rms(c)
DAV:   1    -0.737710699303E+03   -0.73771E+03   -0.47317E-06   752   0.159E-02    0.206E-03
DAV:   2    -0.737710699482E+03   -0.17833E-06   -0.41269E-06   752   0.535E-03    0.183E-03
DAV:   3    -0.737710699272E+03    0.21017E-06   -0.72250E-07   752   0.200E-03
   1 F= -.73771070E+03 E0= -.73771070E+03  d E =-.641289E-06  mag=     1.0000

  free  energy   TOTEN  =      -737.71069927 eV
  energy  without entropy=     -737.71069863  energy(sigma->0) =     -737.71069895
```

It started from the perfect crystal's positions, with the bonds round one or two ions bent to hold the extra charge, slightly shaken. In 14 steps F fell by 0.96 eV, E0 ended at −737.7107 eV, and the largest force ended at 0.072 eV/Å. The cell's moment is 1.00 μB. The relaxation and the second sampling of k took 19 min of wall time on 16 CPU cores.

Its atoms are O 1 to 8, F 9 to 64, Mg 65 to 84 and Zn 85 to 100. None ended more than 0.10 Å from its place in the perfect crystal.

VASP's levels round the last filled one were these, in eV.

```
 spin component 1
 k-point     1 :       0.2720    0.2700    0.4170
  band No.  band energies     occupation
    332      -0.2694      1.00000
    333      -0.1069      1.00000
    334      -0.0117      1.00000
    335       0.0077      1.00000
    336       0.3035      1.00000
    337       3.7115      1.00000
    338       5.7373      0.00000
    339       5.8687      0.00000
    340       5.9524      0.00000
    341       5.9881      0.00000
    342       6.5767      0.00000
    343       6.7866      0.00000
 spin component 2
 k-point     1 :       0.2720    0.2700    0.4170
  band No.  band energies     occupation
    331      -0.2509      1.00000
    332      -0.2288      1.00000
    333      -0.0797      1.00000
    334       0.0330      1.00000
    335       0.0527      1.00000
    336       0.3549      1.00000
    337       3.8365      0.00000
    338       5.7722      0.00000
    339       5.9804      0.00000
    340       6.0592      0.00000
    341       6.1263      0.00000
    342       6.5924      0.00000
```

The mean potential at the atoms differs from the perfect cell's so that +0.001 eV is added to each, and the perfect cell's highest filled level, −0.081 eV, is taken away. The shares are from VASP's projections on the atoms.

| Spin | Band | Level (eV) | Filling | Atoms spanned | Largest shares |
|---|---|---|---|---|---|
| up | 336 | 0.39 | 1.00 | 18 | O4 7%, O6 7%, O8 7% |
| up | 337 | 3.79 | 1.00 | 32.9 | Zn88 4%, Zn86 4%, Zn92 4% |
| up | 338 | 5.82 | 0.00 | 43.4 | Zn89 5%, Zn93 5%, Zn97 5% |
| down | 334 | 0.12 | 1.00 | 14.8 | O3 10%, O1 10%, O5 10% |
| down | 335 | 0.14 | 1.00 | 15.1 | O4 10%, O6 10%, O2 10% |
| down | 336 | 0.44 | 1.00 | 17.8 | O2 7%, O4 7%, O6 7% |
| down | 337 | 3.92 | 0.00 | 33.4 | Zn88 4%, Zn86 4%, Zn92 4% |

The orbital that holds the electron, or part of it, spans 32.9 atoms and lies near the conduction band's edge, so the electron has gone to the band. It didn't trap itself from this one start, though another start might find a trapped state.

### All the formation energies

| Defect | Charge | F-rich (eV) | F-poor (eV) | Error bar (eV) |
|---|---|---|---|---|
| Mg vacancy | −2 | 6.05 | 9.45 | 0.28 |
| Mg interstitial | +2 | −0.91 | −4.30 | 0.45 |
| Mg interstitial | 0 | 5.73 | 2.33 | 0.02 |
| Mg-on-Zn antisite | 0 | 0.20 | 0.20 | 0.01 |
| Zn vacancy | 0 | 2.89 | 6.29 | 0.02 |
| Zn vacancy | −1 | 4.09 | 7.49 | 0.08 |
| Zn vacancy | −2 | 6.27 | 9.67 | 0.25 |
| Zn interstitial | +2 | −1.11 | −4.51 | 0.47 |
| Zn interstitial | 0 | 5.35 | 1.95 | 0.02 |
| Zn-on-Mg antisite | 0 | −0.06 | −0.06 | 0.01 |
| O vacancy | +2 | 1.04 | −2.36 | 0.38 |
| O vacancy | +1 | 2.63 | −0.77 | 0.10 |
| O vacancy | 0 | 4.05 | 0.65 | 0.01 |
| O interstitial | 0 | 1.87 | 5.27 | 0.01 |
| O interstitial | −2 | 7.07 | 10.47 | 0.50 |
| O-on-F antisite | 0 | 1.01 | 2.71 | 0.01 |
| O-on-F antisite | −1 | 2.67 | 4.37 | 0.09 |
| F vacancy | +1 | −0.14 | −1.84 | 0.10 |
| F vacancy | −1 | 7.33 | 5.63 | 0.25 |
| F interstitial | 0 | 2.09 | 3.79 | 0.01 |
| F interstitial | −1 | 3.21 | 4.91 | 0.13 |
| F-on-O antisite | +1 | −0.49 | −2.19 | 0.15 |

These are for a Fermi level at the valence band's top, and each grows by its charge times the Fermi level.

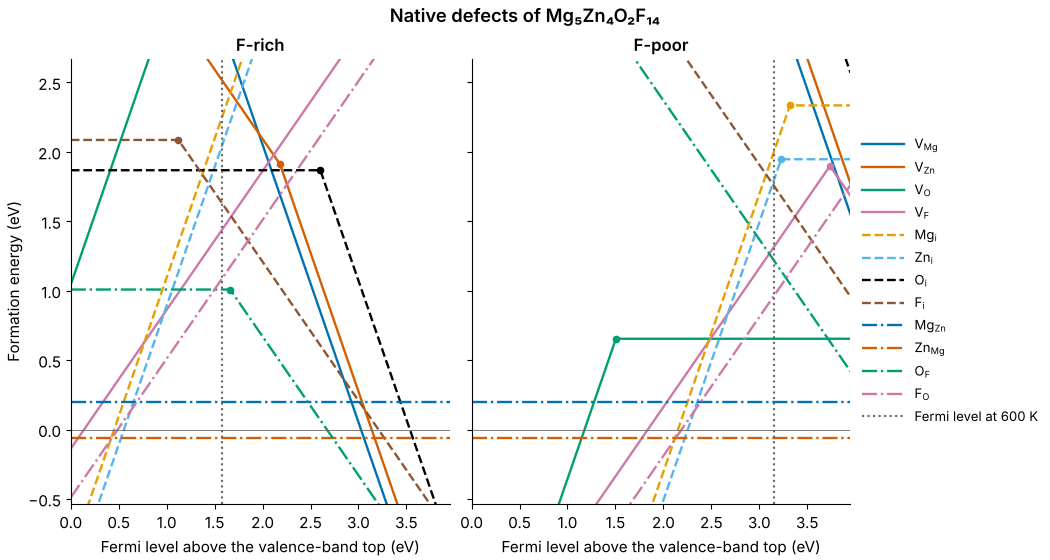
Each defect's formation energy against the Fermi level, in the lowest of the charge states that gave an energy, under F-rich and F-poor conditions. A line's slope is the charge, and a dot is a transition level. Vacancies (V) are solid, interstitials (i) dashed and antisites dash-dotted. The dotted line is the Fermi level at which the undoped crystal is neutral at 600 K. Lines above 2.7 eV or below −0.5 eV are cut off.

| Defect | Transition levels (eV above the valence band's top) |
|---|---|
| Mg vacancy | −2 throughout, of the charges tried |
| Mg interstitial | (+2/0) at 3.32 ± 0.22 |
| Mg-on-Zn antisite | 0 throughout, of the charges tried |
| Zn vacancy | (0/−1) at 1.21 ± 0.08; (−1/−2) at 2.18 ± 0.26 |
| Zn interstitial | (+2/0) at 3.23 ± 0.24 |
| Zn-on-Mg antisite | 0 throughout, of the charges tried |
| O vacancy | (+2/0) at 1.50 ± 0.19 |
| O interstitial | (0/−2) at 2.60 ± 0.25 |
| O-on-F antisite | (0/−1) at 1.66 ± 0.09 |
| F vacancy | (+1/−1) at 3.74 ± 0.13 |
| F interstitial | (0/−1) at 1.12 ± 0.12 (no energy for charge +1) |
| F-on-O antisite | +1 throughout, of the charges tried |

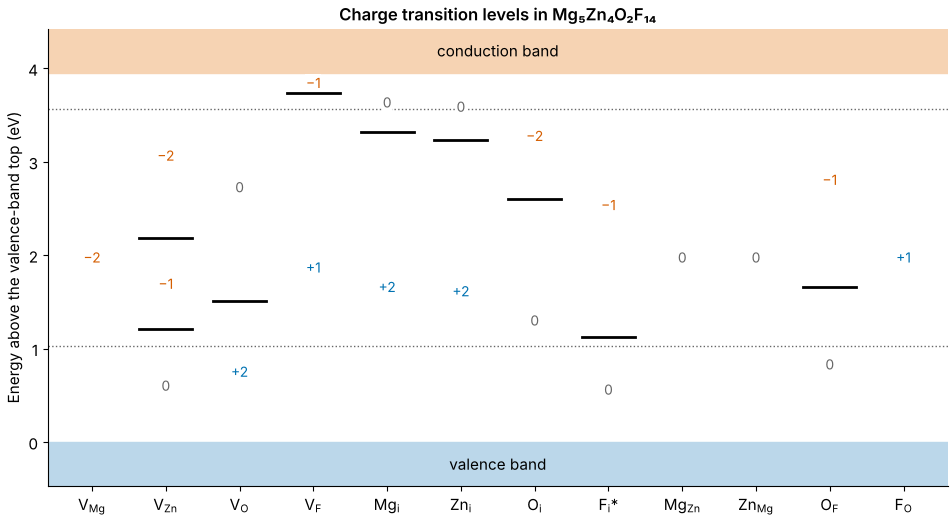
Each defect's transition levels in the gap, as black bars, with the charge that it takes for a Fermi level between them. Only some charges were tried, so a level can be missing, most of all for a dear defect. A defect without a bar keeps one of those charges across the gap, and a range too narrow for a label has none. A star marks one for which some charge gave no energy, so that its levels may be incomplete or misplaced. The band edges are HSE06's, and the dotted lines are those of r²SCAN+rVV10.

### Disorder that keeps the composition

A set of defects that changes neither the composition nor the charge has an energy that depends on no chemical potential or band edge. Its members are far apart, and take the cheapest of their calculated charges that cancel, one for each kind. Where a charge gave no energy, that can force unlikely ones, and the sum is only an upper bound. In its error bar their changes with k add with their signs.

| Set | Defects | Their E_f against the pure elements (eV) | Sum (eV) | For each defect (eV) |
|---|---|---|---|---|
| Mg–Zn exchange | Mg-on-Zn antisite at 0, Zn-on-Mg antisite at 0 | (−3.67) + (3.81) | 0.14 ± 0.01 | 0.07 |
| O–F exchange | O-on-F antisite at −1, F-on-O antisite at +1 | (4.83) + (−2.65) | 2.18 ± 0.18 | 1.09 |
| F Frenkel pair | F vacancy at +1, F interstitial at −1 | (2.00) + (1.07) | 3.07 ± 0.16 | 1.54 |
| Schottky set | 14 × F vacancy at +1, 5 × Mg vacancy at −2, 2 × O vacancy at 0, 4 × Zn vacancy at −1 | 14 × (2.00) + 5 × (13.30) + 2 × (4.03) + 4 × (7.47), with 25 atoms returned to the crystal at −3.183 each | 52.81 ± 1.96 | 2.11 |
| Mg Frenkel pair | Mg vacancy at −2, Mg interstitial at +2 | (13.30) + (−8.15) | 5.15 ± 0.53 | 2.57 |
| Zn Frenkel pair | Zn vacancy at −2, Zn interstitial at +2 | (9.65) + (−4.48) | 5.17 ± 0.54 | 2.58 |
| O Frenkel pair | O vacancy at 0, O interstitial at 0 | (4.03) + (1.89) | 5.92 ± 0.01 | 2.96 |

### A larger supercell

The error bars leave out the supercell's size, so the leading defects were relaxed again in 200 atoms, a cell with edges of 11.18, 11.18 and 19.41 Å. Only the directions in which it grew are tested. Each started from the smaller cell's displacements, with the k-point (0.188, 0.228, 0.458).

The perfect supercell's runs took 57 min of wall time on 16 CPU cores. VASP's last iterations for it, and its energy in eV, were these.

```
       N       E                     dE             d eps       ncg     rms          rms(c)
...
DAV:  13    -0.148254671805E+04    0.25985E-01   -0.56287E-02  2128   0.320E+00    0.268E-01
DAV:  14    -0.148254190738E+04    0.48107E-02   -0.41888E-02  2240   0.154E+00    0.237E-01
DAV:  15    -0.148254840411E+04   -0.64967E-02   -0.85662E-02  1912   0.711E-01    0.320E-01
DAV:  16    -0.148254634522E+04    0.20589E-02   -0.11519E-02  1764   0.394E-01    0.206E-01
DAV:  17    -0.148254620636E+04    0.13886E-03   -0.68872E-03  1864   0.196E-01    0.121E-01
DAV:  18    -0.148254628040E+04   -0.74033E-04   -0.65162E-04   856   0.256E-01
   1 F= -.14825463E+04 E0= -.14825463E+04  d E =-.168981E-17

  free  energy   TOTEN  =     -1482.54628040 eV
  energy  without entropy=    -1482.54628040  energy(sigma->0) =    -1482.54628040
```

It printed this electrostatic potential at each atom, as an electron's energy in eV. Its atoms are O 1 to 16, F 17 to 128, Mg 129 to 168 and Zn 169 to 200.

```
       1 -77.3852       2 -77.3733       3 -77.3852       4 -77.3728       5 -77.3853
       6 -77.3730       7 -77.3852       8 -77.3730       9 -77.3849      10 -77.3725
      11 -77.3852      12 -77.3724      13 -77.3853      14 -77.3733      15 -77.3850
      16 -77.3731      17 -82.5293      18 -82.6321      19 -82.3105      20 -82.1810
      21 -82.1665      22 -82.1912      23 -82.5469      24 -82.1924      25 -82.1802
      26 -82.0682      27 -81.8141      28 -82.2519      29 -82.1928      30 -82.1931
      31 -82.5291      32 -82.6313      33 -82.3104      34 -82.1808      35 -82.1665
      36 -82.1913      37 -82.5469      38 -82.1926      39 -82.1801      40 -82.0689
      41 -81.8139      42 -82.2519      43 -82.1927      44 -82.1931      45 -82.5295
      46 -82.6317      47 -82.3105      48 -82.1808      49 -82.1666      50 -82.1911
      51 -82.5467      52 -82.1926      53 -82.1801      54 -82.0682      55 -81.8142
      56 -82.2520      57 -82.1927      58 -82.1930      59 -82.5290      60 -82.6313
      61 -82.3105      62 -82.1809      63 -82.1665      64 -82.1912      65 -82.5467
      66 -82.1926      67 -82.1802      68 -82.0688      69 -81.8141      70 -82.2519
      71 -82.1927      72 -82.1931      73 -82.5286      74 -82.6314      75 -82.3107
      76 -82.1806      77 -82.1665      78 -82.1912      79 -82.5465      80 -82.1925
      81 -82.1802      82 -82.0691      83 -81.8141      84 -82.2519      85 -82.1927
      86 -82.1931      87 -82.5289      88 -82.6313      89 -82.3107      90 -82.1808
      91 -82.1665      92 -82.1912      93 -82.5467      94 -82.1927      95 -82.1802
      96 -82.0694      97 -81.8141      98 -82.2520      99 -82.1926     100 -82.1930
     101 -82.5293     102 -82.6315     103 -82.3102     104 -82.1811     105 -82.1664
     106 -82.1912     107 -82.5470     108 -82.1926     109 -82.1801     110 -82.0685
     111 -81.8139     112 -82.2520     113 -82.1928     114 -82.1931     115 -82.5292
     116 -82.6311     117 -82.3106     118 -82.1809     119 -82.1664     120 -82.1912
     121 -82.5468     122 -82.1926     123 -82.1803     124 -82.0685     125 -81.8142
     126 -82.2519     127 -82.1926     128 -82.1931     129 -41.4698     130 -41.4366
     131 -41.5452     132 -41.4476     133 -41.3589     134 -41.4699     135 -41.4366
     136 -41.5452     137 -41.4476     138 -41.3589     139 -41.4700     140 -41.4366
     141 -41.5453     142 -41.4476     143 -41.3589     144 -41.4699     145 -41.4366
     146 -41.5452     147 -41.4475     148 -41.3589     149 -41.4699     150 -41.4366
     151 -41.5453     152 -41.4476     153 -41.3589     154 -41.4700     155 -41.4366
     156 -41.5453     157 -41.4475     158 -41.3589     159 -41.4699     160 -41.4366
     161 -41.5452     162 -41.4475     163 -41.3589     164 -41.4699     165 -41.4366
     166 -41.5452     167 -41.4475     168 -41.3589     169 -41.6870     170 -41.8250
     171 -41.5254     172 -41.8429     173 -41.6872     174 -41.8253     175 -41.5255
     176 -41.8427     177 -41.6874     178 -41.8254     179 -41.5256     180 -41.8429
     181 -41.6874     182 -41.8253     183 -41.5258     184 -41.8431     185 -41.6873
     186 -41.8254     187 -41.5258     188 -41.8431     189 -41.6875     190 -41.8258
     191 -41.5259     192 -41.8430     193 -41.6874     194 -41.8253     195 -41.5254
     196 -41.8427     197 -41.6872     198 -41.8251     199 -41.5257     200 -41.8429
```

#### The Mg-on-Zn antisite at 0

VASP's energies, step by step, were these.

```
   1 F= -.14816345E+04 E0= -.14816345E+04  d E =-.192157E-19
   1 F= -.14816770E+04 E0= -.14816770E+04  d E =-.148168E+04
   2 F= -.14816822E+04 E0= -.14816822E+04  d E =-.148168E+04
   3 F= -.14812725E+04 E0= -.14812725E+04  d E =-.148127E+04
   4 F= -.14816755E+04 E0= -.14816755E+04  d E =-.148168E+04
   5 F= -.14816858E+04 E0= -.14816858E+04  d E =-.148169E+04
   6 F= -.14816879E+04 E0= -.14816879E+04  d E =-.148169E+04
   1 F= -.14816886E+04 E0= -.14816886E+04  d E =-.912502E-23

  free  energy   TOTEN  =     -1481.68859556 eV
  energy  without entropy=    -1481.68859556  energy(sigma->0) =    -1481.68859556
```

The difference from the perfect cell is −1481.6886 − (−1482.5463) = 0.858 eV. So the formation energy changes by (0.858) − (0.859) = 0.00 eV. The relaxation took 52 min of wall time on 16 CPU cores.

#### The Zn-on-Mg antisite at 0

VASP's energies, step by step, were these.

```
   1 F= -.14832486E+04 E0= -.14832486E+04  d E =-.854540E-29
   1 F= -.14832642E+04 E0= -.14832642E+04  d E =-.148326E+04
   2 F= -.14832675E+04 E0= -.14832675E+04  d E =-.148327E+04
   3 F= -.14832715E+04 E0= -.14832715E+04  d E =-.148327E+04
   4 F= -.14831387E+04 E0= -.14831387E+04  d E =-.148314E+04
   5 F= -.14832643E+04 E0= -.14832643E+04  d E =-.148326E+04
   6 F= -.14832703E+04 E0= -.14832703E+04  d E =-.148327E+04
   1 F= -.14832727E+04 E0= -.14832727E+04  d E =-.322071E-13

  free  energy   TOTEN  =     -1483.27273666 eV
  energy  without entropy=    -1483.27273666  energy(sigma->0) =    -1483.27273666
```

The difference from the perfect cell is −1483.2727 − (−1482.5463) = −0.726 eV. So the formation energy changes by (−0.726) − (−0.724) = 0.00 eV. The relaxation took 59 min of wall time on 16 CPU cores.

The tables and diagrams keep the smaller cell's energies, so that all the defects are treated alike.

### Equilibrium

A charge state's concentration is its sites per cm³ times exp(−E_f/kT), held below the number of sites, which a defect's charges share, and the Fermi level is where all charges cancel. Different defects don't compete for a site. Only the chosen site and its equivalents are counted. The entropy of vibrations and of spins is left out, as are clusters of defects. Free carriers follow Boltzmann's statistics in one parabolic valley, whose mass comes from the curvatures along x, y and z at the band's very edge. Those are taken from the calculation that relaxed the crystal. In a band this undercounts the states, and so the carriers, if there are several valleys, other bands near the edge, or a heavy direction between the axes. For holes the inverse masses along x, y and z are 0.000, 2.121 and 0.472, of which any under 0.02 in size counts as that, so the mass is (1² × 50.00 × 0.47 × 2.12)^(1/3) = 3.68, where the first factor is the edge's degeneracy. For electrons the inverse masses along x, y and z are 0.042, 2.562 and 2.362, so the mass is (1² × 23.81 × 0.39 × 0.42)^(1/3) = 1.58, where the first factor is the edge's degeneracy. A band then offers 2(2πmkT/h²)^(3/2) states, which at 600 K is 5.0×10²⁰ cm⁻³ for holes and 1.4×10²⁰ cm⁻³ for electrons. The temperatures are chosen to show the trend, and aren't a recipe for growth. The crystal may not survive the higher ones.

#### F-rich

|  | 450 K | 600 K | 750 K | 900 K | E_f at 600 K (eV) |
|---|---|---|---|---|---|
| Fermi level (eV) | 1.58 | 1.58 | 1.58 | 1.58 |  |
| Zn-on-Mg antisite at 0 (cm⁻³) | 3.0×10²¹ | 2.8×10²¹ | 2.6×10²¹ | 2.5×10²¹ | −0.06 |
| Mg-on-Zn antisite at 0 (cm⁻³) | 2.2×10¹⁹ | 7.7×10¹⁹ | 1.6×10²⁰ | 2.6×10²⁰ | 0.20 |
| O-on-F antisite at 0 (cm⁻³) | 1.8×10¹⁰ | 1.2×10¹³ | 6.0×10¹⁴ | 8.1×10¹⁵ | 1.01 |
| O-on-F antisite at −1 (cm⁻³) | 2.2×10⁹ | 2.5×10¹² | 1.7×10¹⁴ | 2.8×10¹⁵ | 1.09 |
| F-on-O antisite at +1 (cm⁻³) | 2.2×10⁹ | 2.5×10¹² | 1.7×10¹⁴ | 2.8×10¹⁵ | 1.09 |
| F vacancy at +1 (cm⁻³) | 2.5×10⁵ | 2.8×10⁹ | 7.3×10¹¹ | 3.0×10¹³ | 1.44 |
| F interstitial at −1 (cm⁻³) | 2.1×10³ | 7.6×10⁷ | 4.1×10¹⁰ | 2.8×10¹² | 1.63 |
| O interstitial at 0 (cm⁻³) | 4.3×10⁰ | 7.4×10⁵ | 1.0×10⁹ | 1.2×10¹¹ | 1.87 |
| Zn interstitial at +2 (cm⁻³) | under 1 | 2.1×10⁴ | 5.9×10⁷ | 1.2×10¹⁰ | 2.05 |
| F interstitial at 0 (cm⁻³) | under 1 | 1.1×10⁴ | 3.4×10⁷ | 7.5×10⁹ | 2.09 |
| Mg interstitial at +2 (cm⁻³) | under 1 | 4.1×10² | 2.5×10⁶ | 8.3×10⁸ | 2.26 |
| Zn vacancy at −1 (cm⁻³) | under 1 | 2.8×10⁰ | 4.6×10⁴ | 3.0×10⁷ | 2.51 |
| Free holes (cm⁻³) | 6.5×10² | 2.7×10⁷ | 1.7×10¹⁰ | 1.3×10¹² |  |
| Free electrons (cm⁻³) | under 1 | 1.7×10⁰ | 2.3×10⁴ | 1.4×10⁷ |  |
| Fermi level after cooling to 300 K (eV) | 1.61 | 1.62 | 1.63 | 1.63 |  |
| Free holes after cooling (cm⁻³) | under 1 | under 1 | under 1 | under 1 |  |
| Free electrons after cooling (cm⁻³) | under 1 | under 1 | under 1 | under 1 |  |

The neutrality was solved again 300 times, with each formation energy drawn independently from its error bar. The middle 68% of those put the Fermi level at 600 K at 1.50 to 1.66 eV and the Zn-on-Mg antisite at 0 at 2.6×10²¹ to 2.9×10²¹ cm⁻³, and after cooling gave under 1 free holes and under 1 free electrons per cm³.

When F-rich, the Zn-on-Mg antisite at 0 fills 77% of the sites equivalent to its own at 600 K, which is beyond the dilute limit, so the figures only show that such disorder is easy.

#### F-poor

|  | 450 K | 600 K | 750 K | 900 K | E_f at 600 K (eV) |
|---|---|---|---|---|---|
| Fermi level (eV) | 3.14 | 3.15 | 3.16 | 3.17 |  |
| Zn-on-Mg antisite at 0 (cm⁻³) | 3.0×10²¹ | 2.8×10²¹ | 2.6×10²¹ | 2.5×10²¹ | −0.06 |
| Mg-on-Zn antisite at 0 (cm⁻³) | 2.2×10¹⁹ | 7.7×10¹⁹ | 1.6×10²⁰ | 2.6×10²⁰ | 0.20 |
| O vacancy at 0 (cm⁻³) | 1.7×10¹⁴ | 1.2×10¹⁶ | 1.5×10¹⁷ | 7.8×10¹⁷ | 0.65 |
| F-on-O antisite at +1 (cm⁻³) | 7.9×10¹⁰ | 2.9×10¹³ | 1.0×10¹⁵ | 1.2×10¹⁶ | 0.96 |
| O-on-F antisite at −1 (cm⁻³) | 6.2×10⁷ | 2.2×10¹¹ | 2.8×10¹³ | 6.9×10¹⁴ | 1.22 |
| F vacancy at +1 (cm⁻³) | 9.0×10⁶ | 3.2×10¹⁰ | 4.4×10¹² | 1.2×10¹⁴ | 1.32 |
| F interstitial at −1 (cm⁻³) | 5.9×10¹ | 6.6×10⁶ | 6.8×10⁹ | 6.7×10¹¹ | 1.75 |
| Zn interstitial at +2 (cm⁻³) | 4.8×10¹ | 2.8×10⁶ | 2.2×10⁹ | 2.0×10¹¹ | 1.80 |
| Zn interstitial at 0 (cm⁻³) | under 1 | 1.6×10⁵ | 3.0×10⁸ | 4.5×10¹⁰ | 1.95 |
| Mg interstitial at +2 (cm⁻³) | under 1 | 5.4×10⁴ | 9.3×10⁷ | 1.4×10¹⁰ | 2.00 |
| Mg interstitial at 0 (cm⁻³) | under 1 | 8.8×10¹ | 7.3×10⁵ | 3.0×10⁸ | 2.33 |
| O vacancy at +1 (cm⁻³) | under 1 | 3.7×10¹ | 3.2×10⁵ | 1.4×10⁸ | 2.38 |
| F vacancy at −1 (cm⁻³) | under 1 | 5.2×10⁰ | 8.9×10⁴ | 5.7×10⁷ | 2.48 |
| O-on-F antisite at 0 (cm⁻³) | under 1 | under 1 | 2.3×10³ | 2.5×10⁶ | 2.71 |
| Free holes (cm⁻³) | under 1 | under 1 | under 1 | 1.6×10³ |  |
| Free electrons (cm⁻³) | 7.9×10¹⁰ | 2.8×10¹³ | 1.0×10¹⁵ | 1.1×10¹⁶ |  |
| Fermi level after cooling to 300 K (eV) | 3.43 | 3.58 | 3.67 | 3.73 |  |
| Free holes after cooling (cm⁻³) | under 1 | under 1 | under 1 | under 1 |  |
| Free electrons after cooling (cm⁻³) | 7.9×10¹⁰ | 2.8×10¹³ | 1.0×10¹⁵ | 1.1×10¹⁶ |  |

The neutrality was solved again 300 times, with each formation energy drawn independently from its error bar. The middle 68% of those put the Fermi level at 600 K at 3.09 to 3.22 eV and the Zn-on-Mg antisite at 0 at 2.6×10²¹ to 2.9×10²¹ cm⁻³, and after cooling gave under 1 free holes and 8.7×10¹² to 1.1×10¹⁴ free electrons per cm³.

When F-poor, the Zn-on-Mg antisite at 0 fills 77% of the sites equivalent to its own at 600 K, which is beyond the dilute limit, so the figures only show that such disorder is easy.

In cooling, each kind of defect keeps the number that it had when hot, and only its charge changes.

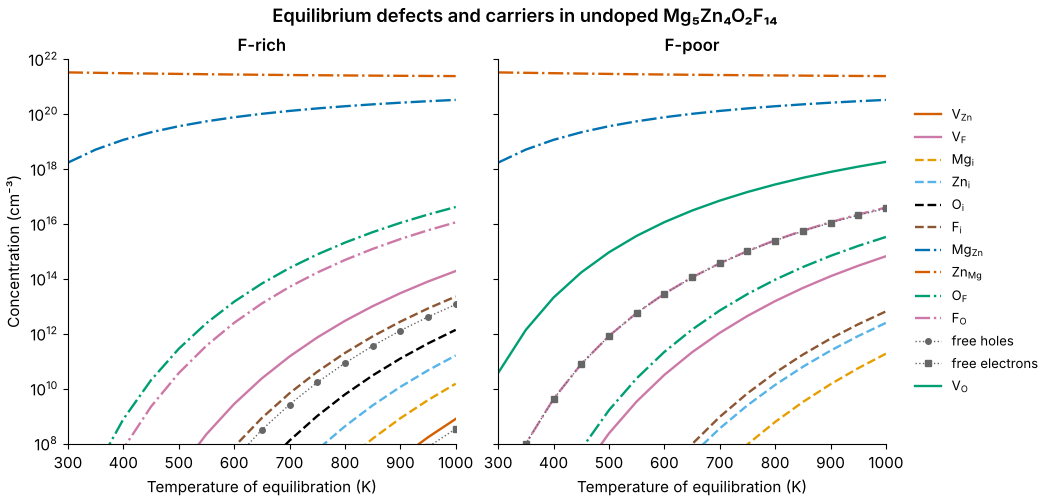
The concentrations of defects, summed over their charge states, and of carriers, if the crystal reaches equilibrium at each temperature. The formation energies and chemical potentials are those at 0 K. Two defects that compensate each other have nearly the same curve, so one can hide the other. What stays below the axis is left out.

#### With the masses of the whole bands

The calculation of the carriers' transport fitted the whole of its own r²SCAN bands, and gave density-of-states masses at 300 K of 1.74 for holes and 0.91 for electrons. Such masses change with the temperature, but held at those values they make 2(2πmkT/h²)^(3/2) at 600 K 1.6×10²⁰ and 6.2×10¹⁹ cm⁻³. Solving the neutrality again with them shows how much the masses matter.

| Condition | Fermi level at 600 K (eV) | Free holes (cm⁻³) | Free electrons (cm⁻³) | Holes after cooling (cm⁻³) | Electrons after cooling (cm⁻³) |
|---|---|---|---|---|---|
| F-rich | 1.58 | 8.7×10⁶ | under 1 | under 1 | under 1 |
| F-poor | 3.18 | under 1 | 1.9×10¹³ | under 1 | 1.9×10¹³ |

Everything else here keeps the masses at the edges.

### Limits on doping

Doping moves the Fermi level towards a band, which makes the defects of opposite sign cheaper, and it stops where one of them costs nothing. Each limit is taken at the point of the chemical potentials' region that favours it most, which a linear programme finds, and which can lie between corners. For p-type doping that is Δμ = −7.25 eV for Mg, −3.37 eV for Zn, 0.03 eV for O and −2.14 eV for F. For n-type doping that is Δμ = −3.85 eV for Mg, 0.03 eV for Zn, −3.37 eV for O and −3.84 eV for F. Even under the best conditions for p-type doping, the Zn interstitial at +2 costs nothing once the Fermi level falls to 0.55 eV, which is 0.55 eV short of the valence band. No native acceptor forbids n-type doping under the best conditions: the first, the O-on-F antisite at −1, would cost nothing only with the Fermi level 0.42 eV inside the band. This says nothing of whether a suitable dopant exists.

### Limits

The supercell has 100 atoms. In 200 atoms the energy changed by 0.00 eV for the Mg-on-Zn antisite at 0 and 0.00 eV for the Zn-on-Mg antisite at 0. Each kind was calculated on one site, from one start for each charge, except for the few that were started again, where the lowest corrected formation energy counts. Clusters and impurities are left out, so the commonest defect is only that among defects of single atoms. The diagrams, the sets and the equilibrium lack the F interstitial at +1, for which no run reached a usable energy. In 1 of the states that count the energy had nearly stopped falling, but a force of over 0.1 eV/Å was left. The error bars cover the k-points, the charge correction and the unfinished relaxation, and leave out the cell's size, the functional and any lower minimum that no start found. The two functionals put the valence and conduction edges 1.03 and 0.38 eV apart. A level's distance from an edge depends on the functional by at least that much, and by more for any that gives a wider gap than HSE06. A level outside the semilocal gap is in the gap only by that shift, and may really be shallow. Charges beyond those listed weren't tried. Semilocal DFT tends to bind holes too weakly.

## Optical transitions of the defects in polymorph F1 of Mg₅Zn₄O₂F₁₄

Light moves an electron faster than the atoms can follow. So a defect absorbs at its level's distance from a band plus the energy by which its new charge then relaxes, and emits at that distance less the relaxation of its old one. Each of those relaxation energies needs one charge calculated with the atoms where the other charge had left them.

The supercell of 100 atoms, the settings of VASP's r²SCAN+rVV10, the formation energy and the crystal's chemical potentials are those of the native point defects. There the perfect cell's energy was −741.3311 eV, and HSE06's band edges gave E_v = −0.648 eV and a gap of 3.95 eV.

In such a cell the atoms screen the old charge q′, and only the electrons screen the new one, q. A unit charge's images cost 0.4726 eV with the electronic permittivity (as DFT gave it for the dielectric response, with principal values of 2.23, 2.35 and 2.42) and 0.2130 eV with the static one, so the relaxed atoms hold a charge p = −q′(1 − 0.2130/0.4726). After Gake, Kumagai, Freysoldt and Oba, the correction is then the old charge's own, less 0.4726(q′ + p)², plus 0.4726(q + p)², less (q + p)C + (q − q′)C′. C is the constant by which the sudden change of potential at the far atoms differs from a point charge's, and C′ is the old charge's such constant, from its table. That point charge is put on the atom with the largest share of the orbital, if that is over a quarter, and otherwise on the defect. A transition's error bar has those two constants' scatter and the two states' change with k. Levels in the gap were taken with common defects first. The list needn't be complete, and some of its defects may be rare.

### The O vacancy (+2/+1)

Among the native defects, the two relaxed states gave these values.

| State | E_defect − E_perfect (eV) | Far atoms' constant (V) | E_corr (eV) | E_f against the pure elements, at E_F = 0 (eV) |
|---|---|---|---|---|
| O vacancy at +2 | 7.434 | 0.149 | 0.554 | 1.02 |
| O vacancy at +1 | 8.825 | 0.116 | 0.097 | 2.60 |

At charge +2, with the atoms of charge +1, VASP ended with these iterations and levels, in eV.

```
       N       E                     dE             d eps       ncg     rms          rms(c)
...
DAV:   4    -0.732441127910E+03   -0.81991E-02   -0.26347E-01   936   0.217E+00    0.753E-01
DAV:   5    -0.732442719731E+03   -0.15918E-02   -0.50297E-02   768   0.892E-01    0.538E-01
DAV:   6    -0.732441351018E+03    0.13687E-02   -0.18497E-02   976   0.677E-01    0.273E-01
DAV:   7    -0.732440975654E+03    0.37536E-03   -0.57701E-03   816   0.360E-01    0.135E-01
DAV:   8    -0.732440611892E+03    0.36376E-03   -0.23113E-03   800   0.235E-01    0.565E-02
DAV:   9    -0.732440641254E+03   -0.29363E-04   -0.10552E-03   592   0.112E-01
   1 F= -.73244064E+03 E0= -.73244064E+03  d E =-.946864E-22

  free  energy   TOTEN  =      -732.44064125 eV
  energy  without entropy=     -732.44064125  energy(sigma->0) =     -732.44064125

 k-point     1 :       0.2720    0.2700    0.4170
  band No.  band energies     occupation
    327      -1.2958      2.00000
    328      -1.2732      2.00000
    329      -1.2643      2.00000
    330      -1.2243      2.00000
    331      -1.1942      2.00000
    332      -0.9541      2.00000
    333      -0.6429      0.00000
    334       2.4105      0.00000
    335       3.5405      0.00000
    336       3.6170      0.00000
    337       4.2288      0.00000
    338       4.6191      0.00000
```

This single point took 3 min of wall time on 16 CPU cores. Its potentials at the atoms were these, and are compared with those of the old charge's relaxed cell. Its atoms are O 1 to 7, F 8 to 63, Mg 64 to 83 and Zn 84 to 99.

```
       1 -79.1526       2 -79.3128       3 -78.7888       4 -78.9345       5 -78.7971
       6 -79.3160       7 -79.1527       8 -83.6058       9 -84.1630      10 -82.7246
      11 -80.8565      12 -80.7457      13 -81.3332      14 -83.8796      15 -81.4988
      16 -80.7996      17 -82.4169      18 -81.6874      19 -81.9063      20 -81.0052
      21 -81.1329      22 -83.6181      23 -84.2515      24 -83.0161      25 -80.8286
      26 -80.7546      27 -81.3709      28 -83.2932      29 -81.5192      30 -80.7896
      31 -82.9221      32 -81.9908      33 -81.8083      34 -81.0016      35 -81.0851
      36 -83.5970      37 -84.2532      38 -82.7155      39 -80.8503      40 -80.7540
      41 -81.3665      42 -83.2942      43 -81.5223      44 -80.8012      45 -82.4082
      46 -81.9981      47 -81.9047      48 -81.0033      49 -81.1335      50 -84.3462
      51 -84.1484      52 -82.7785      53 -80.8902      54 -80.7440      55 -81.3314
      56 -83.8749      57 -81.5004      58 -80.8143      59 -82.5086      60 -81.6844
      61 -81.8666      62 -81.0042      63 -81.1038      64 -40.4413      65 -40.1367
      66 -41.5350      67 -39.9964      68 -40.8393      69 -40.4245      70 -40.1243
      71 -41.4102      72 -40.0025      73 -41.0076      74 -40.4431      75 -40.1236
      76 -41.4117      77 -39.9994      78 -40.8374      79 -40.4649      80 -40.1341
      81 -41.5323      82 -39.9972      83 -40.7582      84 -42.8965      85 -43.3910
      86 -42.3886      87 -44.9072      88 -42.6577      89 -43.3284      90 -42.3850
      91 -43.4919      92 -42.8985      93 -43.3873      94 -42.3837      95 -43.4925
      96 -43.6432      97 -43.4570      98 -42.3796      99 -44.8987
```

Here p = −0.549, and C = 0.086 V with a scatter of 0.181 V, so the correction is 0.097 − 0.4726 × (0.451)² + 0.4726 × (1.451)² − (1.451)(0.086) − (+1)(0.116) = +0.756 eV. Charge +2 then relaxes by (−732.4406 + (0.756)) − (−733.8971 + (0.554)) = 1.66 eV. At these atoms the hole is spread widely enough to count as a band's, so the defect's own relaxation energy may be larger than this.

At charge +1, with the atoms of charge +2, VASP ended with these iterations and levels, in eV.

```
       N       E                     dE             d eps       ncg     rms          rms(c)
DAV:   1    -0.731121765326E+03   -0.73112E+03   -0.20422E-05   800   0.442E-02    0.611E-03
DAV:   2    -0.731121761928E+03    0.33979E-05   -0.21777E-05   776   0.127E-02    0.789E-03
DAV:   3    -0.731121755947E+03    0.59814E-05   -0.32679E-06   768   0.532E-03
   1 F= -.73112176E+03 E0= -.73112176E+03  d E =-.180177E-33  mag=     1.0000

  free  energy   TOTEN  =      -731.12175595 eV
  energy  without entropy=     -731.12175595  energy(sigma->0) =     -731.12175595

 spin component 1
 k-point     1 :       0.2720    0.2700    0.4170
  band No.  band energies     occupation
    328      -0.1707      1.00000
    329      -0.1452      1.00000
    330      -0.0213      1.00000
    331       0.0685      1.00000
    332       0.2450      1.00000
    333       3.3081      1.00000
    334       4.7035      0.00000
    335       5.4205      0.00000
    336       5.7942      0.00000
    337       6.1738      0.00000
    338       6.3729      0.00000
    339       6.4087      0.00000
 spin component 2
 k-point     1 :       0.2720    0.2700    0.4170
  band No.  band energies     occupation
    327      -0.2392      1.00000
    328      -0.1426      1.00000
    329      -0.1234      1.00000
    330       0.0119      1.00000
    331       0.1015      1.00000
    332       0.2986      1.00000
    333       3.6325      0.00000
    334       5.1443      0.00000
    335       5.4708      0.00000
    336       5.8781      0.00000
    337       6.2365      0.00000
    338       6.4144      0.00000
```

This single point took 7 min of wall time on 16 CPU cores. Its potentials at the atoms were these, and are compared with those of the old charge's relaxed cell. Its atoms are O 1 to 7, F 8 to 63, Mg 64 to 83 and Zn 84 to 99.

```
       1 -76.9415       2 -76.9584       3 -76.8476       4 -76.8520       5 -76.8361
       6 -76.9286       7 -76.9180       8 -82.3760       9 -82.0400      10 -82.2045
      11 -82.6300      12 -82.6374      13 -82.5140      14 -82.5655      15 -82.4675
      16 -82.6362      17 -81.9419      18 -81.8485      19 -82.5999      20 -82.6545
      21 -82.4980      22 -82.2801      23 -82.3135      24 -82.7453      25 -82.5924
      26 -82.6519      27 -82.5301      28 -82.4000      29 -82.4882      30 -82.6177
      31 -82.3810      32 -82.1615      33 -82.5079      34 -82.6487      35 -82.4986
      36 -82.3553      37 -82.3145      38 -82.2192      39 -82.6242      40 -82.6474
      41 -82.5267      42 -82.4052      43 -82.4872      44 -82.6429      45 -81.9467
      46 -82.1512      47 -82.5969      48 -82.6498      49 -82.4974      50 -82.1602
      51 -82.0209      52 -82.2478      53 -82.6797      54 -82.6292      55 -82.5116
      56 -82.5855      57 -82.4670      58 -82.6414      59 -82.1843      60 -81.8578
      61 -82.4990      62 -82.6527      63 -82.5028      64 -41.7844      65 -41.7707
      66 -41.6245      67 -41.8411      68 -41.6278      69 -41.7586      70 -41.7711
      71 -41.6267      72 -41.8468      73 -41.7832      74 -41.7840      75 -41.7676
      76 -41.6224      77 -41.8470      78 -41.6233      79 -41.8040      80 -41.7665
      81 -41.6266      82 -41.8441      83 -41.5263      84 -41.3979      85 -41.3184
      86 -41.3088      87 -41.7859      88 -41.2301      89 -41.1822      90 -41.4203
      91 -41.3715      92 -41.3928      93 -41.3247      94 -41.4066      95 -41.3641
      96 -41.8119      97 -41.5277      98 -41.2962      99 -41.7747
```

Here p = −1.099, and C = −0.090 V with a scatter of 0.223 V, so the correction is 0.554 − 0.4726 × (0.901)² + 0.4726 × (−0.099)² − (−0.099)(−0.090) − (−1)(0.149) = +0.315 eV. Charge +1 then relaxes by (−731.1218 + (0.315)) − (−732.5066 + (0.097)) = 1.60 eV. At these atoms the electron is spread widely enough to count as a band's, so the defect's own relaxation energy may be larger than this.

The level is the difference of the two formation energies, 2.60 − (1.02) = 1.58 eV above the valence band. Charge +1 is never the lowest, so it is metastable. A carrier spread out at the other charge's atoms, so the marked energies may be only bounds, with no band shape.

| The carrier comes from or goes to the | Zero-phonon line (eV) | Absorption (eV) | Emission (eV) | Width at 300 K (eV) |
|---|---|---|---|---|
| conduction band | 3.95 − 1.58 = 2.37 | 2.37 + 1.66 = 4.03 ± 0.29 or more | 2.37 − 1.60 = 0.77 ± 0.20 or less |  |
| valence band | 1.58 | 1.58 + 1.60 = 3.18 ± 0.20 or more | 1.58 − 1.66 = −0.08 ± 0.29 or less (so no light) |  |

### The O vacancy (+1/0)

Among the native defects, the two relaxed states gave these values.

| State | E_defect − E_perfect (eV) | Far atoms' constant (V) | E_corr (eV) | E_f against the pure elements, at E_F = 0 (eV) |
|---|---|---|---|---|
| O vacancy at +1 | 8.825 | 0.116 | 0.097 | 2.60 |
| O vacancy at 0 | 9.702 | 0.000 | 0.000 | 4.03 |

At charge +1, with the atoms of charge 0, VASP ended with these iterations and levels, in eV.

```
       N       E                     dE             d eps       ncg     rms          rms(c)
DAV:   1    -0.731374390710E+03   -0.73137E+03   -0.30022E-04   776   0.479E-02    0.222E-02
DAV:   2    -0.731374396113E+03   -0.54030E-05   -0.57269E-05   800   0.219E-02    0.214E-02
DAV:   3    -0.731374401516E+03   -0.54030E-05   -0.11212E-05   768   0.812E-03
   1 F= -.73137440E+03 E0= -.73137440E+03  d E =-.127954E-35  mag=     1.0000

  free  energy   TOTEN  =      -731.37440152 eV
  energy  without entropy=     -731.37440152  energy(sigma->0) =     -731.37440152

 spin component 1
 k-point     1 :       0.2720    0.2700    0.4170
  band No.  band energies     occupation
    328      -1.5092      1.00000
    329      -1.4864      1.00000
    330      -1.3986      1.00000
    331      -1.3666      1.00000
    332      -1.2913      1.00000
    333      -1.2675      1.00000
    334       2.5001      0.00000
    335       2.9158      0.00000
    336       3.2854      0.00000
    337       4.1232      0.00000
    338       4.6940      0.00000
    339       5.2756      0.00000
 spin component 2
 k-point     1 :       0.2720    0.2700    0.4170
  band No.  band energies     occupation
    327      -1.5173      1.00000
    328      -1.4769      1.00000
    329      -1.4553      1.00000
    330      -1.3737      1.00000
    331      -1.3317      1.00000
    332      -1.2682      1.00000
    333      -0.9058      0.00000
    334       2.5831      0.00000
    335       3.1092      0.00000
    336       3.4200      0.00000
    337       4.2525      0.00000
    338       4.7579      0.00000
```

This single point took 5 min of wall time on 16 CPU cores. Its potentials at the atoms were these, and are compared with those of the old charge's relaxed cell. Its atoms are O 1 to 7, F 8 to 63, Mg 64 to 83 and Zn 84 to 99.

```
       1 -78.6724       2 -78.8805       3 -78.7490       4 -78.6982       5 -78.7403
       6 -78.8666       7 -78.6759       8 -83.3378       9 -83.7152      10 -82.6863
      11 -81.1947      12 -81.1191      13 -81.4963      14 -83.5321      15 -81.6679
      16 -81.1292      17 -82.3571      18 -81.7824      19 -81.9807      20 -81.2932
      21 -81.3772      22 -83.3313      23 -84.0307      24 -82.7840      25 -81.1859
      26 -81.1136      27 -81.5060      28 -83.1050      29 -81.6966      30 -81.1312
      31 -82.3378      32 -81.6497      33 -81.9094      34 -81.2945      35 -81.3903
      36 -83.3197      37 -84.0377      38 -82.6691      39 -81.1959      40 -81.1137
      41 -81.5048      42 -83.0982      43 -81.7005      44 -81.1326      45 -82.3485
      46 -81.6557      47 -81.9796      48 -81.2917      49 -81.3748      50 -83.5344
      51 -83.6957      52 -82.6503      53 -81.2144      54 -81.1195      55 -81.4917
      56 -83.5177      57 -81.6694      58 -81.1259      59 -82.2519      60 -81.7692
      61 -81.9643      62 -81.2919      63 -81.3893      64 -40.7330      65 -40.4829
      66 -41.5848      67 -40.3950      68 -40.9457      69 -40.7195      70 -40.4777
      71 -41.5266      72 -40.3928      73 -40.9036      74 -40.7332      75 -40.4784
      76 -41.5241      77 -40.3958      78 -40.9439      79 -40.7533      80 -40.4790
      81 -41.5853      82 -40.3970      83 -40.9719      84 -42.7252      85 -43.1654
      86 -42.1997      87 -44.3426      88 -42.5535      89 -43.0433      90 -42.2532
      91 -43.3622      92 -42.7193      93 -43.1613      94 -42.2504      95 -43.3598
      96 -43.5710      97 -44.1552      98 -42.1970      99 -44.3364
```

Here p = 0.000, and C = 0.101 V with a scatter of 0.246 V, so the correction is 0.000 − 0.4726 × (0.000)² + 0.4726 × (1.000)² − (1.000)(0.101) − (+1)(0.000) = +0.372 eV. Charge +1 then relaxes by (−731.3744 + (0.372)) − (−732.5066 + (0.097)) = 1.41 eV. At these atoms the hole is spread widely enough to count as a band's, so the defect's own relaxation energy may be larger than this.

At charge 0, with the atoms of charge +1, VASP ended with these iterations and levels, in eV.

```
       N       E                     dE             d eps       ncg     rms          rms(c)
...
DAV:   2    -0.730202041694E+03    0.41597E+00   -0.24490E+00   776   0.142E+01    0.169E+00
DAV:   3    -0.730207289727E+03   -0.52480E-02   -0.31616E-01   984   0.344E+00    0.913E-01
DAV:   4    -0.730211360947E+03   -0.40712E-02   -0.42831E-02   736   0.107E+00    0.505E-01
DAV:   5    -0.730210980465E+03    0.38048E-03   -0.16917E-02   936   0.157E+00    0.194E-01
DAV:   6    -0.730210806203E+03    0.17426E-03   -0.79748E-03   752   0.557E-01    0.121E-01
DAV:   7    -0.730210947496E+03   -0.14129E-03   -0.14572E-03   640   0.126E-01
   1 F= -.73021095E+03 E0= -.73021095E+03  d E =-.243109E-11

  free  energy   TOTEN  =      -730.21094750 eV
  energy  without entropy=     -730.21094750  energy(sigma->0) =     -730.21094750

 k-point     1 :       0.2720    0.2700    0.4170
  band No.  band energies     occupation
    328       0.2170      2.00000
    329       0.3310      2.00000
    330       0.4371      2.00000
    331       0.4866      2.00000
    332       0.6651      2.00000
    333       2.8800      2.00000
    334       4.7918      0.00000
    335       5.5914      0.00000
    336       6.1501      0.00000
    337       6.1785      0.00000
    338       6.5501      0.00000
    339       6.6103      0.00000
```

This single point took 2 min of wall time on 16 CPU cores. Its potentials at the atoms were these, and are compared with those of the old charge's relaxed cell. Its atoms are O 1 to 7, F 8 to 63, Mg 64 to 83 and Zn 84 to 99.

```
       1 -76.2287       2 -76.2938       3 -76.5463       4 -76.4601       5 -76.5524
       6 -76.2926       7 -76.2212       8 -81.9635       9 -81.5460      10 -82.1181
      11 -82.9959      12 -83.0351      13 -82.7683      14 -82.2376      15 -82.6765
      16 -83.0301      17 -81.9383      18 -81.8754      19 -82.6717      20 -82.9767
      21 -82.8624      22 -82.1354      23 -81.9336      24 -82.4562      25 -82.9666
      26 -83.0461      27 -82.8047      28 -82.2073      29 -82.7000      30 -83.0193
      31 -82.2872      32 -82.2515      33 -82.6401      34 -82.9818      35 -82.8162
      36 -81.9536      37 -81.9309      38 -82.1117      39 -82.9889      40 -83.0452
      41 -82.8006      42 -82.2083      43 -82.7034      44 -83.0306      45 -81.9269
      46 -82.2575      47 -82.6705      48 -82.9843      49 -82.8621      50 -82.1058
      51 -81.5344      52 -82.1385      53 -83.0291      54 -83.0337      55 -82.7673
      56 -82.2334      57 -82.6791      58 -83.0447      59 -81.9454      60 -81.8698
      61 -82.5595      62 -82.9752      63 -82.8291      64 -42.1084      65 -42.1971
      66 -41.6544      67 -42.2964      68 -41.7819      69 -42.1028      70 -42.1842
      71 -41.6651      72 -42.3028      73 -41.9624      74 -42.1104      75 -42.1832
      76 -41.6660      77 -42.2979      78 -41.7783      79 -42.1149      80 -42.1939
      81 -41.6516      82 -42.2954      83 -41.6705      84 -41.0652      85 -40.8885
      86 -41.0700      87 -40.5634      88 -41.0300      89 -40.8473      90 -41.3136
      91 -40.9733      92 -41.0633      93 -40.8870      94 -41.3112      95 -40.9700
      96 -41.3205      97 -41.3302      98 -41.0578      99 -40.5576
```

Here p = −0.549, and C = −0.080 V with a scatter of 0.162 V, so the correction is 0.097 − 0.4726 × (0.451)² + 0.4726 × (−0.549)² − (−0.549)(−0.080) − (−1)(0.116) = +0.216 eV. Charge 0 then relaxes by (−730.2110 + (0.216)) − (−731.6287 + (0.000)) = 1.63 eV.

The level is the difference of the two formation energies, 4.03 − (2.60) = 1.43 eV above the valence band. Charge +1 is never the lowest, so it is metastable. No band shape: the two structures differ by up to 1.1 Å, by a rebuilding or a change of site, so absorption and emission needn't belong to one cycle. A carrier spread out at the other charge's atoms, so the marked energies may be only bounds, with no band shape.

| The carrier comes from or goes to the | Zero-phonon line (eV) | Absorption (eV) | Emission (eV) | Width at 300 K (eV) |
|---|---|---|---|---|
| conduction band | 3.95 − 1.43 = 2.52 | 2.52 + 1.41 = 3.93 ± 0.25 or more | 2.52 − 1.63 = 0.89 ± 0.14 |  |
| valence band | 1.43 | 1.43 + 1.63 = 3.06 ± 0.14 | 1.43 − 1.41 = 0.02 ± 0.25 or less |  |

### The O-on-F antisite (0/−1)

Among the native defects, the two relaxed states gave these values.

| State | E_defect − E_perfect (eV) | Far atoms' constant (V) | E_corr (eV) | E_f against the pure elements, at E_F = 0 (eV) |
|---|---|---|---|---|
| O-on-F antisite at 0 | 0.353 | 0.000 | 0.000 | 3.17 |
| O-on-F antisite at −1 | 1.186 | −0.032 | 0.181 | 4.83 |

At charge 0, with the atoms of charge −1, VASP ended with these iterations and levels, in eV.

```
       N       E                     dE             d eps       ncg     rms          rms(c)
DAV:   1    -0.740251148306E+03   -0.74025E+03   -0.73363E-04   776   0.767E-02    0.620E-02
DAV:   2    -0.740251159704E+03   -0.11398E-04   -0.17747E-04   768   0.445E-02    0.565E-02
DAV:   3    -0.740251165756E+03   -0.60513E-05   -0.25127E-05   768   0.114E-02
   1 F= -.74025117E+03 E0= -.74025117E+03  d E =-.226941E-15  mag=     1.0000

  free  energy   TOTEN  =      -740.25116576 eV
  energy  without entropy=     -740.25116576  energy(sigma->0) =     -740.25116576

 spin component 1
 k-point     1 :       0.2720    0.2700    0.4170
  band No.  band energies     occupation
    331      -1.2211      1.00000
    332      -1.1831      1.00000
    333      -1.1385      1.00000
    334      -1.0645      1.00000
    335      -1.0442      1.00000
    336      -0.9518      1.00000
    337       2.8204      0.00000
    338       4.8968      0.00000
    339       4.9641      0.00000
    340       5.0970      0.00000
    341       5.1629      0.00000
    342       6.3119      0.00000
 spin component 2
 k-point     1 :       0.2720    0.2700    0.4170
  band No.  band energies     occupation
    330      -1.1811      1.00000
    331      -1.1297      1.00000
    332      -1.0917      1.00000
    333      -1.0335      1.00000
    334      -0.9978      1.00000
    335      -0.9242      1.00000
    336      -0.6989      0.00000
    337       2.8600      0.00000
    338       4.9634      0.00000
    339       5.0158      0.00000
    340       5.1185      0.00000
    341       5.1872      0.00000
```

This single point took 8 min of wall time on 16 CPU cores. Its potentials at the atoms were these, and are compared with those of the old charge's relaxed cell. Its atoms are O 1 to 9, F 10 to 64, Mg 65 to 84 and Zn 85 to 100.

```
       1 -78.1770       2 -78.4933       3 -78.1167       4 -78.4876       5 -78.1893
       6 -78.3135       7 -78.1718       8 -78.3119       9 -78.8200      10 -82.9261
      11 -83.4062      12 -82.4191      13 -81.5243      14 -81.4611      15 -81.6939
      16 -82.8893      17 -81.8205      18 -81.4995      19 -82.1120      20 -81.6431
      21 -82.0187      22 -81.5829      23 -81.6499      24 -82.9480      25 -83.2441
      26 -82.4217      27 -81.5262      28 -81.4607      29 -81.6986      30 -82.7331
      31 -81.9188      32 -81.4927      33 -82.1315      34 -81.6804      35 -82.0202
      36 -81.5609      37 -81.6529      38 -82.9504      39 -83.4166      40 -82.5467
      41 -81.5411      42 -81.4643      43 -81.6985      44 -82.8908      45 -81.8180
      46 -81.4846      47 -82.1084      48 -81.6628      49 -81.9527      50 -81.5827
      51 -81.6573      52 -82.9616      53 -82.5781      54 -81.5392      55 -81.4619
      56 -81.7002      57 -83.1658      58 -81.8800      59 -81.4918      60 -82.1222
      61 -81.7228      62 -81.9563      63 -81.5794      64 -81.6592      65 -41.0084
      66 -40.8033      67 -41.5089      68 -40.7513      69 -41.0143      70 -41.0123
      71 -40.8033      72 -41.4308      73 -40.7604      74 -41.0194      75 -40.9661
      76 -40.8016      77 -41.5061      78 -40.7565      79 -41.0235      80 -40.9665
      81 -40.8033      82 -41.6881      83 -40.7608      84 -41.0161      85 -42.5907
      86 -42.7428      87 -41.9166      88 -42.8272      89 -42.5704      90 -42.7498
      91 -41.8961      92 -42.7642      93 -42.2953      94 -42.5915      95 -41.9203
      96 -42.8239      97 -42.3060      98 -42.6002      99 -41.9335     100 -42.9200
```

Here p = 0.549, and C = 0.090 V with a scatter of 0.353 V, so the correction is 0.181 − 0.4726 × (−0.451)² + 0.4726 × (0.549)² − (0.549)(0.090) − (+1)(−0.032) = +0.210 eV. Charge 0 then relaxes by (−740.2512 + (0.210)) − (−740.9779 + (0.000)) = 0.94 eV.

At charge −1, with the atoms of charge 0, VASP ended with these iterations and levels, in eV.

```
       N       E                     dE             d eps       ncg     rms          rms(c)
...
DAV:   3    -0.739201433535E+03    0.11508E-01   -0.31089E-01   984   0.401E+00    0.950E-01
DAV:   4    -0.739204250842E+03   -0.28173E-02   -0.69541E-02   816   0.100E+00    0.495E-01
DAV:   5    -0.739204624271E+03   -0.37343E-03   -0.24349E-02   952   0.129E+00    0.297E-01
DAV:   6    -0.739203215999E+03    0.14083E-02   -0.85338E-03   968   0.504E-01    0.119E-01
DAV:   7    -0.739203348171E+03   -0.13217E-03   -0.32264E-03   720   0.271E-01    0.739E-02
DAV:   8    -0.739203432585E+03   -0.84414E-04   -0.13001E-03   720   0.301E-01
   1 F= -.73920343E+03 E0= -.73920343E+03  d E =-.275279E-34

  free  energy   TOTEN  =      -739.20343258 eV
  energy  without entropy=     -739.20343258  energy(sigma->0) =     -739.20343258

 k-point     1 :       0.2720    0.2700    0.4170
  band No.  band energies     occupation
    331       0.6894      2.00000
    332       0.8170      2.00000
    333       1.0290      2.00000
    334       2.0483      2.00000
    335       2.2964      2.00000
    336       2.8456      2.00000
    337       4.5401      0.00000
    338       5.6619      0.00000
    339       6.5104      0.00000
    340       6.5711      0.00000
    341       6.7339      0.00000
    342       6.7886      0.00000
```

This single point took 2 min of wall time on 16 CPU cores. Its potentials at the atoms were these, and are compared with those of the old charge's relaxed cell. Its atoms are O 1 to 9, F 10 to 64, Mg 65 to 84 and Zn 85 to 100.

```
       1 -76.5690       2 -75.9507       3 -76.6625       4 -75.9693       5 -76.5705
       6 -76.1166       7 -76.1539       8 -76.1205       9 -73.3328      10 -82.0544
      11 -81.3568      12 -81.7905      13 -83.1707      14 -83.3449      15 -83.0968
      16 -81.7154      17 -82.4863      18 -83.3508      19 -82.1615      20 -82.2384
      21 -82.3589      22 -83.0479      23 -83.2098      24 -82.0520      25 -81.6534
      26 -81.7855      27 -83.1715      28 -83.3459      29 -83.1049      30 -81.1662
      31 -82.4583      32 -83.3520      33 -82.1627      34 -82.2382      35 -82.3597
      36 -83.0414      37 -83.2097      38 -82.0465      39 -81.3644      40 -81.1759
      41 -83.1409      42 -83.3475      43 -83.0977      44 -81.6946      45 -82.4914
      46 -83.3560      47 -82.0852      48 -82.2396      49 -82.3457      50 -83.0488
      51 -83.2084      52 -82.0517      53 -81.1676      54 -83.1417      55 -83.3480
      56 -83.0930      57 -81.4859      58 -82.5694      59 -83.3553      60 -82.0865
      61 -82.2264      62 -82.3398      63 -83.0413      64 -83.2070      65 -42.0645
      66 -42.5592      67 -41.2638      68 -42.5523      69 -42.0598      70 -42.0643
      71 -42.5584      72 -41.2517      73 -42.5512      74 -42.0606      75 -42.0813
      76 -42.5600      77 -41.2614      78 -42.5465      79 -42.0475      80 -42.0789
      81 -42.5616      82 -41.0748      83 -42.5506      84 -42.0474      85 -39.8621
      86 -40.7865      87 -41.3220      88 -40.6916      89 -39.8567      90 -40.7894
      91 -41.3516      92 -40.7304      93 -40.7356      94 -41.0046      95 -41.3201
      96 -40.6896      97 -40.7382      98 -41.0089      99 -41.1740     100 -39.8438
```

Here p = 0.000, and C = −0.053 V with a scatter of 0.244 V, so the correction is 0.000 − 0.4726 × (0.000)² + 0.4726 × (−1.000)² − (−1.000)(−0.053) − (−1)(0.000) = +0.420 eV. Charge −1 then relaxes by (−739.2034 + (0.420)) − (−740.1446 + (0.181)) = 1.18 eV.

The level is the difference of the two formation energies, 4.83 − (3.17) = 1.66 eV above the valence band. Between the two relaxed structures the atoms move by ΔQ = √(Σ m Δr²) = 2.77 amu^½ Å, and the furthest by 0.13 Å. ΔQ counts only the supercell's atoms, so the frequency takes the relaxation energies E′ before any correction, 0.727 eV at charge 0 and 0.941 eV at −1. Taking that one coordinate as harmonic, ħω = ħ√(2E′)/ΔQ is then 28.2 and 32.1 meV. The Huang–Rhys factors, the corrected energies over those, are 33.3 and 36.8. An emission band's width is √(8 ln 2) S_g ħω_g √(coth(ħω_e/2kT)/S_e), where g is the state that it ends in and e the one that it starts from.

| The carrier comes from or goes to the | Zero-phonon line (eV) | Absorption (eV) | Emission (eV) | Width at 300 K (eV) |
|---|---|---|---|---|
| conduction band | 3.95 − 1.66 = 2.29 | 2.29 + 0.94 = 3.23 ± 0.22 | 2.29 − 1.18 = 1.11 ± 0.25 | 0.68 |
| valence band | 1.66 | 1.66 + 1.18 = 2.84 ± 0.25 | 1.66 − 0.94 = 0.72 ± 0.22 | 0.49 |

### The F interstitial (0/−1)

Among the native defects, the two relaxed states gave these values.

| State | E_defect − E_perfect (eV) | Far atoms' constant (V) | E_corr (eV) | E_f against the pure elements, at E_F = 0 (eV) |
|---|---|---|---|---|
| F interstitial at 0 | −2.908 | 0.000 | 0.000 | −0.05 |
| F interstitial at −1 | −2.553 | −0.093 | 0.120 | 1.07 |

At charge 0, with the atoms of charge −1, VASP ended with these iterations and levels, in eV.

```
       N       E                     dE             d eps       ncg     rms          rms(c)
DAV:   1    -0.743705009686E+03   -0.74371E+03   -0.10905E-03   768   0.968E-02    0.107E-01
DAV:   2    -0.743705004458E+03    0.52275E-05   -0.11513E-04   800   0.322E-02    0.979E-02
DAV:   3    -0.743704999435E+03    0.50230E-05   -0.37332E-05   776   0.112E-02
   1 F= -.74370500E+03 E0= -.74370500E+03  d E =-.389397E-08  mag=     1.0000

  free  energy   TOTEN  =      -743.70499944 eV
  energy  without entropy=     -743.70499943  energy(sigma->0) =     -743.70499943

 spin component 1
 k-point     1 :       0.2720    0.2700    0.4170
  band No.  band energies     occupation
    335      -1.3296      1.00000
    336      -1.2983      1.00000
    337      -1.2630      1.00000
    338      -1.1916      1.00000
    339      -1.1740      1.00000
    340      -1.0594      1.00000
    341       2.9783      0.00000
    342       4.9785      0.00000
    343       5.0990      0.00000
    344       5.2266      0.00000
    345       5.2784      0.00000
    346       6.3159      0.00000
 spin component 2
 k-point     1 :       0.2720    0.2700    0.4170
  band No.  band energies     occupation
    334      -1.3148      1.00000
    335      -1.2445      1.00000
    336      -1.1996      1.00000
    337      -1.1849      1.00000
    338      -1.1132      1.00000
    339      -1.0314      1.00000
    340      -0.8771      0.00000
    341       3.0195      0.00000
    342       5.0254      0.00000
    343       5.1433      0.00000
    344       5.2481      0.00000
    345       5.3371      0.00000
```

This single point took 14 min of wall time on 16 CPU cores. Its potentials at the atoms were these, and are compared with those of the old charge's relaxed cell. Its atoms are O 1 to 8, F 9 to 65, Mg 66 to 85 and Zn 86 to 101.

```
       1 -78.4523       2 -78.3951       3 -78.4043       4 -78.4012       5 -78.4630
       6 -78.2640       7 -78.2731       8 -78.2617       9 -82.9819      10 -83.2181
      11 -82.2784      12 -81.4608      13 -81.4640      14 -81.7402      15 -82.6644
      16 -81.6857      17 -81.4658      18 -82.5167      19 -81.5976      20 -81.8296
      21 -81.4770      22 -81.7037      23 -82.9815      24 -83.1925      25 -82.2782
      26 -81.4563      27 -81.4163      28 -81.8128      29 -82.6926      30 -81.6983
      31 -81.4684      32 -82.5092      33 -81.5541      34 -81.8352      35 -81.4720
      36 -81.7073      37 -82.2498      38 -83.2238      39 -82.3087      40 -81.4554
      41 -81.4665      42 -81.7434      43 -82.6562      44 -81.6849      45 -81.4987
      46 -82.6965      47 -81.5792      48 -81.8320      49 -81.4715      50 -81.7293
      51 -82.2088      52 -83.0752      53 -82.3127      54 -81.4614      55 -81.4912
      56 -81.8060      57 -82.6851      58 -81.6746      59 -81.4936      60 -82.6880
      61 -81.9334      62 -81.8241      63 -81.4758      64 -81.7304      65 -83.2919
      66 -40.8385      67 -40.8256      68 -41.3173      69 -40.7057      70 -41.0159
      71 -40.8398      72 -40.8325      73 -41.3244      74 -40.7039      75 -41.0121
      76 -40.8365      77 -40.8216      78 -41.3143      79 -40.6923      80 -41.2219
      81 -40.8375      82 -40.8021      83 -41.3024      84 -40.6936      85 -41.2245
      86 -42.1666      87 -42.8265      88 -42.0561      89 -42.8608      90 -42.1686
      91 -42.8204      92 -42.0684      93 -42.8891      94 -42.1857      95 -42.7967
      96 -42.0648      97 -42.8879      98 -42.1860      99 -42.7987     100 -42.4427
     101 -42.7039
```

Here p = 0.549, and C = 0.162 V with a scatter of 0.378 V, so the correction is 0.120 − 0.4726 × (−0.451)² + 0.4726 × (0.549)² − (0.549)(0.162) − (+1)(−0.093) = +0.171 eV. Charge 0 then relaxes by (−743.7050 + (0.171)) − (−744.2389 + (0.000)) = 0.70 eV. At these atoms the hole is spread widely enough to count as a band's, so the defect's own relaxation energy may be larger than this.

At charge −1, with the atoms of charge 0, VASP ended with these iterations and levels, in eV.

```
       N       E                     dE             d eps       ncg     rms          rms(c)
...
DAV:   3    -0.741794796872E+03    0.15968E-01   -0.33043E-01   920   0.380E+00    0.908E-01
DAV:   4    -0.741800076219E+03   -0.52793E-02   -0.82573E-02   824   0.115E+00    0.525E-01
DAV:   5    -0.741799132173E+03    0.94405E-03   -0.17078E-02   896   0.144E+00    0.271E-01
DAV:   6    -0.741797943185E+03    0.11890E-02   -0.56314E-03  1008   0.397E-01    0.121E-01
DAV:   7    -0.741798022003E+03   -0.78818E-04   -0.38063E-03   688   0.276E-01    0.697E-02
DAV:   8    -0.741798141693E+03   -0.11969E-03   -0.42447E-04   440   0.142E-01
   1 F= -.74179814E+03 E0= -.74179814E+03  d E =-.831501E-11

  free  energy   TOTEN  =      -741.79814169 eV
  energy  without entropy=     -741.79814169  energy(sigma->0) =     -741.79814169

 k-point     1 :       0.2720    0.2700    0.4170
  band No.  band energies     occupation
    335       0.8194      2.00000
    336       0.9561      2.00000
    337       1.1291      2.00000
    338       2.3916      2.00000
    339       2.5380      2.00000
    340       3.5662      2.00000
    341       4.7965      0.00000
    342       5.6834      0.00000
    343       6.5334      0.00000
    344       6.7582      0.00000
    345       6.8248      0.00000
    346       6.9408      0.00000
```

This single point took 3 min of wall time on 16 CPU cores. Its potentials at the atoms were these, and are compared with those of the old charge's relaxed cell. Its atoms are O 1 to 8, F 9 to 65, Mg 66 to 85 and Zn 86 to 101.

```
       1 -75.8724       2 -76.0949       3 -75.9611       4 -76.3682       5 -75.9554
       6 -76.0834       7 -75.8690       8 -72.9749       9 -81.5073      10 -81.4772
      11 -82.0977      12 -83.3458      13 -83.3095      14 -82.7573      15 -82.0944
      16 -82.8964      17 -83.2753      18 -81.6203      19 -81.4394      20 -82.8420
      21 -83.2645      22 -82.9560      23 -81.8019      24 -81.6521      25 -82.5882
      26 -83.3214      27 -83.3400      28 -82.8645      29 -82.1806      30 -82.9726
      31 -83.2804      32 -81.6878      33 -82.0348      34 -82.8113      35 -83.2595
      36 -82.9166      37 -81.5057      38 -81.6485      39 -82.0931      40 -83.3422
      41 -83.3418      42 -82.8625      43 -82.1703      44 -82.9750      45 -83.2793
      46 -81.6269      47 -82.0415      48 -82.8402      49 -83.2612      50 -82.9598
      51 -80.4163      52 -81.4742      53 -82.1993      54 -83.3617      55 -83.3059
      56 -82.7554      57 -82.0922      58 -82.8954      59 -83.2840      60 -81.4590
      61 -81.4398      62 -82.7955      63 -83.2679      64 -82.9163      65 -80.2277
      66 -42.3436      67 -42.3769      68 -41.7123      69 -42.5783      70 -41.6222
      71 -42.3429      72 -42.3343      73 -41.7781      74 -42.5783      75 -41.8660
      76 -42.3475      77 -42.3348      78 -41.7778      79 -42.5857      80 -41.6210
      81 -42.3569      82 -42.3747      83 -41.7100      84 -42.5824      85 -41.4745
      86 -40.9526      87 -40.5641      88 -40.5580      89 -39.8182      90 -41.0871
      91 -40.6500      92 -40.9427      93 -40.7133      94 -40.9507      95 -40.5633
      96 -40.9405      97 -40.7127      98 -40.8658      99 -39.7451     100 -40.5611
     101 -39.8098
```

Here p = 0.000, and C = −0.048 V with a scatter of 0.081 V, so the correction is 0.000 − 0.4726 × (0.000)² + 0.4726 × (−1.000)² − (−1.000)(−0.048) − (−1)(0.000) = +0.424 eV. Charge −1 then relaxes by (−741.7981 + (0.424)) − (−743.8842 + (0.120)) = 2.39 eV.

The level is the difference of the two formation energies, 1.07 − (−0.05) = 1.12 eV above the valence band. No band shape: the two structures differ by up to 3.8 Å, by a rebuilding or a change of site, so absorption and emission needn't belong to one cycle. A carrier spread out at the other charge's atoms, so the marked energies may be only bounds, with no band shape.

| The carrier comes from or goes to the | Zero-phonon line (eV) | Absorption (eV) | Emission (eV) | Width at 300 K (eV) |
|---|---|---|---|---|
| conduction band | 3.95 − 1.12 = 2.83 | 2.83 + 0.70 = 3.53 ± 0.25 or more | 2.83 − 2.39 = 0.44 ± 0.09 |  |
| valence band | 1.12 | 1.12 + 2.39 = 3.51 ± 0.09 | 1.12 − 0.70 = 0.42 ± 0.25 or less |  |

### The Zn vacancy (−1/−2)

Among the native defects, the two relaxed states gave these values.

| State | E_defect − E_perfect (eV) | Far atoms' constant (V) | E_corr (eV) | E_f against the pure elements, at E_F = 0 (eV) |
|---|---|---|---|---|
| Zn vacancy at −1 | 15.084 | 0.084 | 0.297 | 7.47 |
| Zn vacancy at −2 | 15.948 | 0.057 | 0.967 | 9.65 |

At charge −1, with the atoms of charge −2, VASP ended with these iterations and levels, in eV.

```
       N       E                     dE             d eps       ncg     rms          rms(c)
DAV:   1    -0.725745805573E+03   -0.72575E+03   -0.15150E-02   816   0.103E-01    0.803E-01
DAV:   2    -0.725745245753E+03    0.55982E-03   -0.98417E-04   808   0.745E-02    0.710E-01
DAV:   3    -0.725744977528E+03    0.26822E-03   -0.31654E-04   768   0.352E-02
   1 F= -.72574498E+03 E0= -.72574494E+03  d E =-.687924E-04  mag=     1.0000

  free  energy   TOTEN  =      -725.74497753 eV
  energy  without entropy=     -725.74490874  energy(sigma->0) =     -725.74494313

 spin component 1
 k-point     1 :       0.2720    0.2700    0.4170
  band No.  band energies     occupation
    326      -1.1185      1.00000
    327      -1.0749      1.00000
    328      -1.0594      1.00000
    329      -0.8071      1.00000
    330      -0.7265      1.00000
    331      -0.7140      1.00000
    332       3.1533      0.00000
    333       5.1966      0.00000
    334       5.2144      0.00000
    335       5.2920      0.00000
    336       5.5007      0.00000
    337       6.5157      0.00000
 spin component 2
 k-point     1 :       0.2720    0.2700    0.4170
  band No.  band energies     occupation
    325      -1.0947      1.00000
    326      -1.0277      1.00000
    327      -0.8926      1.00000
    328      -0.8323      1.00000
    329      -0.5331      1.00000
    330      -0.4641      0.99930
    331      -0.3738      0.00070
    332       3.2071      0.00000
    333       5.2420      0.00000
    334       5.2558      0.00000
    335       5.3217      0.00000
    336       5.5527      0.00000
```

This single point took 7 min of wall time on 16 CPU cores. Its potentials at the atoms were these, and are compared with those of the old charge's relaxed cell. Its atoms are O 1 to 8, F 9 to 64, Mg 65 to 84 and Zn 85 to 99.

```
       1 -78.1483       2 -78.0623       3 -78.1663       4 -78.0519       5 -78.1465
       6 -77.9007       7 -77.1971       8 -77.9621       9 -82.8721      10 -83.1035
      11 -82.3308      12 -81.9713      13 -81.9787      14 -82.1224      15 -82.6513
      16 -82.0740      17 -82.0153      18 -82.2487      19 -81.8071      20 -82.0647
      21 -81.9592      22 -82.1698      23 -82.8388      24 -83.1031      25 -82.3520
      26 -81.9699      27 -81.9724      28 -82.1395      29 -82.4897      30 -82.0960
      31 -82.0164      32 -82.2633      33 -81.9703      34 -82.0604      35 -81.9550
      36 -82.1718      37 -83.0059      38 -83.0755      39 -82.2791      40 -81.9563
      41 -81.9799      42 -82.1236      43 -82.6406      44 -82.0746      45 -82.0210
      46 -82.2662      47 -81.8065      48 -82.0606      49 -81.9589      50 -82.1962
      51 -83.0183      52 -81.9047      53 -82.3112      54 -81.9581      55 -81.9707
      56 -82.1290      57 -82.6912      58 -82.0996      59 -82.0205      60 -82.2728
      61 -82.0341      62 -82.0630      63 -81.9585      64 -82.1956      65 -41.3151
      66 -41.3614      67 -41.5481      68 -41.2587      69 -41.3830      70 -41.3150
      71 -41.3485      72 -41.5205      73 -41.2590      74 -41.3833      75 -41.3054
      76 -41.3617      77 -41.5454      78 -41.2567      79 -41.3828      80 -41.3074
      81 -41.3620      82 -41.4953      83 -41.2582      84 -41.3820      85 -41.9572
      86 -42.3932      87 -42.1006      88 -42.7195      89 -41.9550      90 -42.4029
      91 -42.0643      92 -42.5866      93 -42.2169      94 -42.6752      95 -42.0999
      96 -42.6993      97 -42.2215      98 -42.6967      99 -42.0595
```

Here p = 1.099, and C = 0.087 V with a scatter of 0.255 V, so the correction is 0.967 − 0.4726 × (−0.901)² + 0.4726 × (0.099)² − (0.099)(0.087) − (+1)(0.057) = +0.521 eV. Charge −1 then relaxes by (−725.7449 + (0.521)) − (−726.2470 + (0.297)) = 0.73 eV.

At charge −2, with the atoms of charge −1, VASP ended with these iterations and levels, in eV.

```
       N       E                     dE             d eps       ncg     rms          rms(c)
...
DAV:   3    -0.724813808275E+03    0.18727E-01   -0.38622E-01   776   0.267E+00    0.896E-01
DAV:   4    -0.724815414647E+03   -0.16064E-02   -0.62423E-02   800   0.144E+00    0.544E-01
DAV:   5    -0.724813561143E+03    0.18535E-02   -0.13669E-02   848   0.128E+00    0.210E-01
DAV:   6    -0.724812572217E+03    0.98893E-03   -0.43244E-03   664   0.391E-01    0.958E-02
DAV:   7    -0.724812404582E+03    0.16763E-03   -0.33178E-03   784   0.291E-01    0.510E-02
DAV:   8    -0.724812585850E+03   -0.18127E-03   -0.11214E-03   624   0.164E-01
   1 F= -.72481259E+03 E0= -.72481259E+03  d E =-.272706E-40

  free  energy   TOTEN  =      -724.81258585 eV
  energy  without entropy=     -724.81258585  energy(sigma->0) =     -724.81258585

 k-point     1 :       0.2720    0.2700    0.4170
  band No.  band energies     occupation
    326       1.4097      2.00000
    327       1.4495      2.00000
    328       1.4965      2.00000
    329       1.6472      2.00000
    330       2.0903      2.00000
    331       2.3378      2.00000
    332       5.1152      0.00000
    333       5.2510      0.00000
    334       6.4766      0.00000
    335       6.6182      0.00000
    336       7.0464      0.00000
    337       7.2005      0.00000
```

This single point took 4 min of wall time on 16 CPU cores. Its potentials at the atoms were these, and are compared with those of the old charge's relaxed cell. Its atoms are O 1 to 8, F 9 to 64, Mg 65 to 84 and Zn 85 to 99.

```
       1 -75.8350       2 -75.7343       3 -75.9894       4 -75.7249       5 -75.8389
       6 -74.3058       7 -74.8781       8 -74.3342       9 -81.4737      10 -81.1441
      11 -82.0868      12 -83.8213      13 -83.9192      14 -83.3211      15 -81.7497
      16 -83.1500      17 -83.8727      18 -81.8478      19 -82.0581      20 -82.9328
      21 -83.7020      22 -83.5618      23 -81.4638      24 -81.1821      25 -82.0499
      26 -83.8255      27 -83.9119      28 -83.3447      29 -81.8006      30 -83.1983
      31 -83.8739      32 -81.8477      33 -82.2188      34 -82.9486      35 -83.7045
      36 -83.5592      37 -81.3764      38 -81.1236      39 -82.0155      40 -83.8226
      41 -83.9215      42 -83.3225      43 -81.7369      44 -83.1602      45 -83.8800
      46 -81.7418      47 -82.0544      48 -82.9196      49 -83.6990      50 -83.5742
      51 -81.3868      52 -80.1817      53 -82.0158      54 -83.8215      55 -83.9160
      56 -83.3125      57 -81.7482      58 -83.1692      59 -83.8792      60 -81.7439
      61 -82.1731      62 -82.9173      63 -83.6904      64 -83.5756      65 -42.7687
      66 -43.0151      67 -41.8102      68 -43.2014      69 -42.1025      70 -42.7808
      71 -43.0067      72 -41.8079      73 -43.1997      74 -42.0977      75 -42.7693
      76 -43.0145      77 -41.7962      78 -43.1955      79 -42.0616      80 -42.7622
      81 -43.0165      82 -41.7518      83 -43.1995      84 -42.0652      85 -40.5621
      86 -40.1695      87 -40.8663      88 -39.9534      89 -40.5531      90 -40.1620
      91 -40.9658      92 -40.4410      93 -40.3324      94 -39.9858      95 -40.8659
      96 -39.9467      97 -40.3488      98 -40.0052      99 -40.6044
```

Here p = 0.549, and C = −0.056 V with a scatter of 0.199 V, so the correction is 0.297 − 0.4726 × (−0.451)² + 0.4726 × (−1.451)² − (−1.451)(−0.056) − (−1)(0.084) = +1.198 eV. Charge −2 then relaxes by (−724.8126 + (1.198)) − (−725.3835 + (0.967)) = 0.80 eV.

The level is the difference of the two formation energies, 9.65 − (7.47) = 2.18 eV above the valence band. Between the two relaxed structures the atoms move by ΔQ = √(Σ m Δr²) = 2.29 amu^½ Å, and the furthest by 0.11 Å. ΔQ counts only the supercell's atoms, so the frequency takes the relaxation energies E′ before any correction, 0.502 eV at charge −1 and 0.571 eV at −2. Taking that one coordinate as harmonic, ħω = ħ√(2E′)/ΔQ is then 28.3 and 30.2 meV. The Huang–Rhys factors, the corrected energies over those, are 25.7 and 26.6. An emission band's width is √(8 ln 2) S_g ħω_g √(coth(ħω_e/2kT)/S_e), where g is the state that it ends in and e the one that it starts from.

| The carrier comes from or goes to the | Zero-phonon line (eV) | Absorption (eV) | Emission (eV) | Width at 300 K (eV) |
|---|---|---|---|---|
| conduction band | 3.95 − 2.18 = 1.77 | 1.77 + 0.73 = 2.50 ± 0.13 | 1.77 − 0.80 = 0.97 ± 0.31 | 0.53 |
| valence band | 2.18 | 2.18 + 0.80 = 2.98 ± 0.31 | 2.18 − 0.73 = 1.45 ± 0.13 | 0.46 |

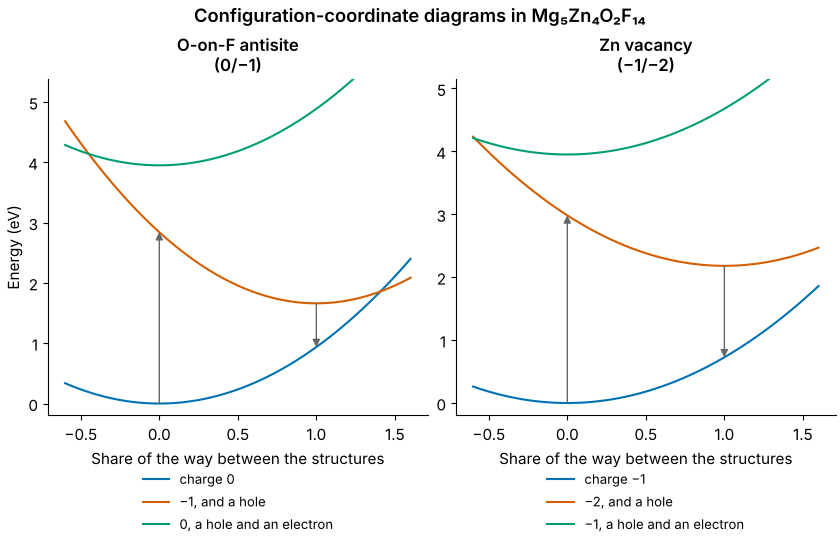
For two transitions that have a band shape, each charge state's energy along the straight line between the two relaxed structures, drawn as a parabola through its two calculated points. The arrow up is absorption of an electron from the valence band into the defect, and any arrow down is emission as a hole is caught. The green curve is the blue one raised by the gap.

### Limits

Only two points fix each parabola, so a large change of structure is described roughly. No transition's strength was calculated, nor the rate at which it would pass without light, so these are where bands would lie and not how bright they would be. An absorption above the gap would be hidden by the crystal's own. The error bars leave out the cell's size and the functional.
